# Simulated properties of Zn4Cu5Si2, polymorph S1095

Zn4Cu5Si2 is treated as an alloy, with no charges. A structure search gave the polymorphs and their orderings their names. “The learned potential” is the interatomic potential of that search. These logs supplement a report on the compound, whose other calculations supply the inputs that aren't derived here.

S1095, an ordered state, as relaxed in r²SCAN+rVV10 with no U, in fractional coordinates:
P1; a 4.748, b 6.411, c 9.226, α 89.8, β 89.2, γ 89.7
Zn 0.231 0.096 0.629
Zn 0.742 0.604 0.879
Zn 0.252 0.263 0.374
Zn 0.720 0.765 0.137
Zn 0.970 0.038 0.955
Zn 0.007 0.524 0.555
Zn 0.486 0.340 0.063
Zn 0.732 0.856 0.646
Si 0.225 0.734 0.749
Si 0.732 0.241 0.765
Si 0.235 0.632 0.265
Si 0.740 0.135 0.248
Cu 0.473 0.986 0.889
Cu 0.499 0.491 0.617
Cu 0.981 0.882 0.395
Cu 0.987 0.389 0.121
Cu 0.262 0.005 0.167
Cu 0.699 0.510 0.347
Cu 0.744 0.189 0.507
Cu 0.228 0.686 0.005
Cu 0.483 0.879 0.403
Cu 0.203 0.364 0.840
Zn has 8 to 13 neighbours at 2.42–3.03 Å (uncounted ones from 2.83); Cu has 9 to 12 neighbours at 2.32–2.84 Å (uncounted ones from 2.76); Si has 7 to 9 neighbours at 2.32–2.76 Å (uncounted ones from 2.70).

A calculation below may use another cell or other axes, or relax the structure again.

## Thermal expansion and heat capacity of polymorph S1095

The phonons here are calculated in the learned interatomic potential that was used for the structure search.

A harmonic crystal doesn't expand. A real one does because its frequencies change with strain, so that straining it can lower the phonons' free energy at the cost of some elastic energy. Two routes are taken. The first expands to first order about the static structure, which gives every direction. The second finds the least of the free energy over several volumes, which also gives the bulk modulus against temperature, but it keeps the static shape of the cell at each volume. Neither includes the change of frequency that the phonons' own amplitudes bring.

### Polymorph S1095

The structure (P1, 22 atoms) was taken from DFT and relaxed again in the learned potential, since phonons need a structure at rest in the forces that are used. Its volume went from 12.763 to 13.044 Å³ per atom, a change of 2.2%, and the furthest that an atom moved within the cell was 0.049 Å. The conventional cell is then a = 4.796, b = 6.461 and c = 9.262 Å, with α = 89.9°, β = 89.0° and γ = 89.9°.

The force constants come from moving each of the 22 atoms of the primitive cell by ±0.02 Å along three axes, in a supercell of 3432 atoms whose shortest repeat is 37.2 Å. On a mesh of 12×10×6 wave vectors, which avoids Γ, the frequencies reach 11.17 THz and average 4.92 THz. The lowest is 0.34 THz, so none is imaginary.

The mesh's modes are spread as follows, per atom of the crystal. Each mode is divided among the elements by their shares of its kinetic energy.

| Frequency (THz) | All | Si | Cu | Zn |
| --- | --- | --- | --- | --- |
| 0.00 to 0.37 | 0.0005 | 0.0000 | 0.0003 | 0.0002 |
| 0.37 to 0.74 | 0.0033 | 0.0003 | 0.0017 | 0.0014 |
| 0.74 to 1.12 | 0.0235 | 0.0013 | 0.0111 | 0.0112 |
| 1.12 to 1.49 | 0.0828 | 0.0032 | 0.0406 | 0.0390 |
| 1.49 to 1.86 | 0.1167 | 0.0043 | 0.0590 | 0.0534 |
| 1.86 to 2.23 | 0.1501 | 0.0050 | 0.0779 | 0.0672 |
| 2.23 to 2.61 | 0.1610 | 0.0052 | 0.0781 | 0.0777 |
| 2.61 to 2.98 | 0.1928 | 0.0065 | 0.0796 | 0.1066 |
| 2.98 to 3.35 | 0.2061 | 0.0074 | 0.0868 | 0.1118 |
| 3.35 to 3.72 | 0.1997 | 0.0105 | 0.0977 | 0.0915 |
| 3.72 to 4.10 | 0.2216 | 0.0114 | 0.1239 | 0.0863 |
| 4.10 to 4.47 | 0.1984 | 0.0103 | 0.1121 | 0.0759 |
| 4.47 to 4.84 | 0.1687 | 0.0094 | 0.0957 | 0.0636 |
| 4.84 to 5.21 | 0.1514 | 0.0087 | 0.0806 | 0.0621 |
| 5.21 to 5.59 | 0.1491 | 0.0091 | 0.0688 | 0.0712 |
| 5.59 to 5.96 | 0.1038 | 0.0077 | 0.0549 | 0.0412 |
| 5.96 to 6.33 | 0.0920 | 0.0067 | 0.0577 | 0.0276 |
| 6.33 to 6.70 | 0.0620 | 0.0052 | 0.0369 | 0.0200 |
| 6.70 to 7.08 | 0.0760 | 0.0128 | 0.0373 | 0.0259 |
| 7.08 to 7.45 | 0.0802 | 0.0309 | 0.0310 | 0.0183 |
| 7.45 to 7.82 | 0.1174 | 0.0703 | 0.0322 | 0.0150 |
| 7.82 to 8.19 | 0.0641 | 0.0350 | 0.0238 | 0.0054 |
| 8.19 to 8.57 | 0.0797 | 0.0560 | 0.0179 | 0.0057 |
| 8.57 to 8.94 | 0.1018 | 0.0691 | 0.0283 | 0.0044 |
| 8.94 to 9.31 | 0.0155 | 0.0096 | 0.0055 | 0.0005 |
| 10.43 to 10.80 | 0.0909 | 0.0753 | 0.0098 | 0.0058 |
| 10.80 to 11.17 | 0.0909 | 0.0744 | 0.0144 | 0.0022 |

#### Heat capacity and entropy

With x = hν/kT, a mode adds k·x²eˣ/(eˣ − 1)² to the heat capacity, k[x/(eˣ − 1) − ln(1 − e⁻ˣ)] to the entropy, and hν/2 + kT ln(1 − e⁻ˣ) to the free energy. These are averaged over the mesh, and given per atom. The mean square frequency is 30.52 THz², which corresponds to a Debye temperature of (h/k)·√(5⟨ν²⟩/3) = 342 K.

| T (K) | Free energy (meV) | Energy (meV) | Entropy (k) | Cv (k) | Cv (J/(g K)) |
| --- | --- | --- | --- | --- | --- |
| 0 | 30.51 | 30.51 | 0.0000 | 0.0000 | 0.0000 |
| 30 | 30.40 | 30.82 | 0.1590 | 0.4053 | 0.0583 |
| 40 | 30.20 | 31.29 | 0.3144 | 0.6902 | 0.0993 |
| 50 | 29.85 | 32.00 | 0.4987 | 0.9683 | 0.1394 |
| 75 | 28.24 | 34.74 | 1.0063 | 1.5428 | 0.2221 |
| 100 | 25.52 | 38.52 | 1.5085 | 1.9423 | 0.2796 |
| 125 | 21.77 | 43.02 | 1.9730 | 2.2137 | 0.3186 |
| 150 | 17.05 | 48.00 | 2.3941 | 2.4001 | 0.3455 |
| 200 | 5.13 | 58.88 | 3.1189 | 2.6251 | 0.3778 |
| 250 | −9.64 | 70.48 | 3.7190 | 2.7468 | 0.3954 |
| 300 | −26.79 | 82.48 | 4.2267 | 2.8187 | 0.4057 |
| 350 | −45.97 | 94.73 | 4.6649 | 2.8642 | 0.4123 |
| 400 | −66.91 | 107.14 | 5.0495 | 2.8947 | 0.4167 |
| 450 | −89.42 | 119.66 | 5.3917 | 2.9161 | 0.4197 |
| 500 | −113.33 | 132.26 | 5.6998 | 2.9316 | 0.4220 |
| 600 | −164.82 | 157.62 | 6.2363 | 2.9521 | 0.4249 |
| 700 | −220.58 | 183.12 | 6.6924 | 2.9646 | 0.4267 |
| 800 | −279.99 | 208.70 | 7.0888 | 2.9728 | 0.4279 |
| 900 | −342.62 | 234.35 | 7.4393 | 2.9785 | 0.4287 |
| 1000 | −408.10 | 260.03 | 7.7534 | 2.9825 | 0.4293 |

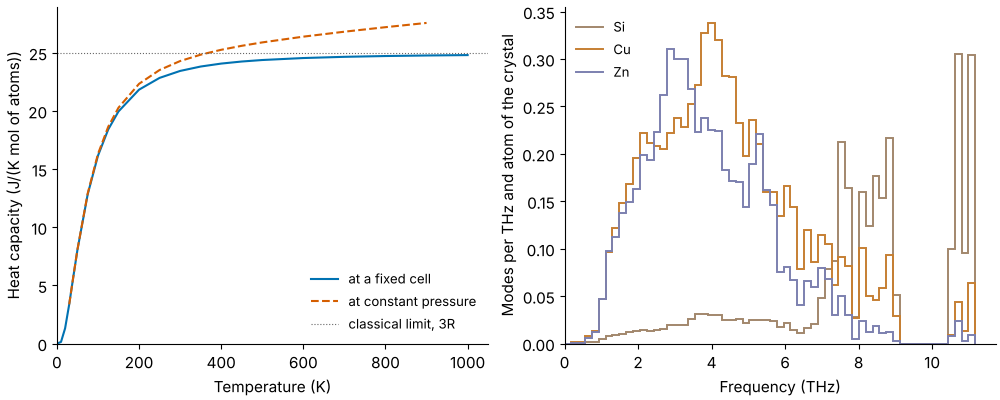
The lattice's heat capacity in S1095 (left), and the density of the phonons from which it comes, divided among the elements by their shares of each mode's kinetic energy (right). The curve at constant pressure ends before the strain from warming passes 1.7% in the mean or 3% in one direction.

#### Stiffness

The cell was strained by ±0.6% in each of the six Voigt directions, with shears as engineering strains, and its atoms were relaxed each time. x, y and z are the Cartesian axes in which the conventional cell's unit vectors are a = (1.000, 0.000, 0.000), b = (0.002, 1.000, 0.000), c = (0.017, 0.001, 1.000). Stresses are in GPa, and positive in tension.

| Strain | xx | yy | zz | yz | xz | xy | Energy (meV/atom) | Largest shift (Å) |
| --- | --- | --- | --- | --- | --- | --- | --- | --- |
| +xx | 1.099 | 0.417 | 0.515 | 0.025 | 0.054 | −0.008 | 0.272 | 0.013 |
| −xx | −1.163 | −0.430 | −0.545 | −0.029 | −0.060 | 0.012 | 0.282 | 0.015 |
| +yy | 0.415 | 1.125 | 0.472 | 0.046 | −0.001 | 0.012 | 0.278 | 0.022 |
| −yy | −0.432 | −1.182 | −0.499 | −0.048 | 0.001 | −0.010 | 0.287 | 0.022 |
| +zz | 0.524 | 0.476 | 0.954 | 0.011 | 0.011 | 0.013 | 0.236 | 0.012 |
| −zz | −0.537 | −0.496 | −1.000 | −0.015 | −0.007 | −0.010 | 0.242 | 0.012 |
| +yz | 0.026 | 0.043 | 0.011 | 0.274 | 0.008 | −0.024 | 0.067 | 0.022 |
| −yz | −0.028 | −0.050 | −0.017 | −0.278 | −0.010 | 0.026 | 0.068 | 0.021 |
| +xz | 0.055 | −0.002 | 0.007 | 0.007 | 0.310 | 0.005 | 0.076 | 0.010 |
| −xz | −0.059 | 0.000 | −0.013 | −0.010 | −0.311 | −0.004 | 0.077 | 0.010 |
| +xy | −0.011 | 0.010 | 0.008 | −0.026 | 0.004 | 0.347 | 0.085 | 0.012 |
| −xy | 0.008 | −0.013 | −0.013 | 0.024 | −0.005 | −0.346 | 0.085 | 0.012 |

Each column of the stiffness is the difference between two such stresses over 0.012. So C₁₁ = (1.099 − (−1.163))/0.012 = 188.6 GPa. Making the matrix symmetric and giving it the relaxed structure's symmetry changes no entry by more than 0.1 GPa.

| C (GPa) | xx | yy | zz | yz | xz | xy |
| --- | --- | --- | --- | --- | --- | --- |
| xx | 188.6 | 70.6 | 88.4 | 4.5 | 9.5 | −1.6 |
| yy | 70.6 | 192.3 | 81.0 | 7.8 | −0.2 | 1.9 |
| zz | 88.4 | 81.0 | 162.8 | 2.2 | 1.6 | 1.9 |
| yz | 4.5 | 7.8 | 2.2 | 46.0 | 1.5 | −4.2 |
| xz | 9.5 | −0.2 | 1.6 | 1.5 | 51.8 | 0.8 |
| xy | −1.6 | 1.9 | 1.9 | −4.2 | 0.8 | 57.8 |

Its least eigenvalue is 43.8 GPa, so it resists every strain. Its inverse is the compliance S, and one over the sum of S's upper left nine entries is the static bulk modulus under even pressure, 112.8 GPa.

#### Grüneisen parameters

The force constants were calculated again in each of the twelve strained cells. A mode with eigenvector e and angular frequency ω then has γᵢ = −⟨e|∂D/∂εᵢ|e⟩/(2ω²) = −∂ln ω/∂εᵢ, where D is the dynamical matrix, and its volume parameter is the mean of γ along x, y and z. The optical modes at Γ are these. Modes within 0.005 THz share their mean.

| Mode | THz | Mostly | γ xx | γ yy | γ zz | γ volume |
| --- | --- | --- | --- | --- | --- | --- |
| 4 | 1.36 | Cu 70% | −1.60 | 1.65 | 4.29 | 1.45 |
| 5 | 1.67 | Cu 55% | 1.31 | 4.97 | 1.68 | 2.65 |
| 6 | 1.79 | Zn 49% | 2.30 | 2.88 | 0.94 | 2.04 |
| 7 | 1.89 | Zn 67% | 3.04 | 5.75 | 0.96 | 3.25 |
| 8 | 1.93 | Cu 62% | 0.95 | 4.21 | 1.15 | 2.10 |
| 9 | 2.00 | Zn 56% | 1.98 | 3.94 | 1.62 | 2.51 |
| 10 | 2.21 | Zn 56% | 3.01 | 2.76 | 1.45 | 2.41 |
| 11 | 2.34 | Cu 58% | 1.35 | 2.43 | 1.03 | 1.60 |
| 12 | 2.42 | Cu 54% | 2.17 | 3.17 | 1.54 | 2.29 |
| 13 | 2.55 | Zn 56% | 2.64 | 2.55 | 1.87 | 2.35 |
| 14 | 2.69 | Zn 52% | 1.98 | 3.57 | 1.10 | 2.22 |
| 15 | 2.71 | Zn 72% | 2.09 | 3.50 | 1.42 | 2.34 |
| 16 | 2.82 | Zn 51% | 2.80 | 1.07 | 2.28 | 2.05 |
| 17 | 2.91 | Zn 58% | 3.18 | 1.24 | 1.82 | 2.08 |
| 18 | 2.99 | Zn 52% | 2.42 | 1.95 | 1.86 | 2.08 |
| 19 | 3.18 | Zn 53% | 2.17 | 2.49 | 1.82 | 2.16 |
| 20 | 3.32 | Cu 50% | 1.71 | 2.15 | 2.01 | 1.96 |
| 21 | 3.34 | Zn 64% | 2.23 | 2.03 | 2.20 | 2.15 |
| 22 | 3.41 | Zn 54% | 2.11 | 1.28 | 2.96 | 2.11 |
| 23 | 3.48 | Cu 66% | 2.32 | 2.35 | 1.29 | 1.99 |
| 24 | 3.62 | Cu 53% | 1.78 | 2.24 | 1.48 | 1.84 |
| 25 | 3.70 | Cu 47% | 2.29 | 2.20 | 1.81 | 2.10 |
| 26 | 3.76 | Zn 58% | 2.95 | 1.95 | 1.31 | 2.07 |
| 27 | 3.80 | Cu 64% | 2.62 | 2.74 | 1.82 | 2.39 |
| 28 | 3.83 | Cu 54% | 2.69 | 2.19 | 1.36 | 2.08 |
| 29 | 4.00 | Cu 56% | 2.96 | 2.21 | 1.64 | 2.27 |
| 30 | 4.05 | Cu 52% | 2.11 | 2.05 | 1.86 | 2.01 |
| 31 | 4.12 | Cu 60% | 1.71 | 1.83 | 1.86 | 1.80 |
| 32 | 4.20 | Cu 59% | 2.16 | 2.07 | 1.97 | 2.07 |
| 33 | 4.27 | Cu 63% | 3.31 | 2.12 | 1.89 | 2.44 |
| 34 | 4.41 | Cu 63% | 2.01 | 2.33 | 2.46 | 2.27 |
| 35 | 4.47 | Cu 59% | 1.98 | 2.15 | 2.11 | 2.08 |
| 36 | 4.56 | Cu 57% | 1.86 | 1.91 | 2.16 | 1.98 |
| 37 | 4.59 | Cu 67% | 1.91 | 2.64 | 1.82 | 2.12 |
| 38 | 4.61 | Cu 54% | 1.60 | 1.99 | 2.32 | 1.97 |
| 39 | 4.78 | Zn 51% | 1.99 | 1.47 | 2.52 | 1.99 |
| 40 | 4.91 | Cu 53% | 1.43 | 3.16 | 1.32 | 1.97 |
| 41 | 5.02 | Zn 57% | 1.43 | 2.02 | 2.51 | 1.99 |
| 42 | 5.11 | Cu 54% | 1.62 | 1.70 | 2.50 | 1.94 |
| 43 | 5.21 | Zn 63% | 1.16 | 2.52 | 2.28 | 1.99 |
| 44 | 5.44 | Zn 47% | 2.49 | 1.63 | 2.11 | 2.08 |
| 45 | 5.53 | Cu 54% | 1.77 | 2.55 | 2.03 | 2.11 |
| 46 | 5.79 | Cu 48% | 1.90 | 2.32 | 2.20 | 2.14 |
| 47 | 6.09 | Cu 71% | 1.71 | 2.23 | 2.27 | 2.07 |
| 48 | 6.18 | Cu 69% | 2.28 | 2.09 | 2.39 | 2.25 |
| 49 | 6.32 | Cu 58% | 1.52 | 2.23 | 2.13 | 1.96 |
| 50 | 6.52 | Cu 64% | 2.17 | 2.45 | 1.96 | 2.19 |
| 51 | 7.00 | Zn 36% | 2.07 | 1.17 | 2.62 | 1.95 |
| 52 | 7.13 | Cu 47% | 2.10 | 1.53 | 2.30 | 1.98 |
| 53 | 7.18 | Cu 38% | 2.73 | 1.37 | 2.24 | 2.11 |
| 54 | 7.47 | Si 67% | 1.53 | 2.65 | 2.31 | 2.16 |
| 55 | 7.55 | Si 67% | 1.71 | 1.96 | 2.01 | 1.89 |
| 56 | 7.66 | Si 52% | 2.32 | 1.92 | 1.93 | 2.05 |
| 57 | 8.15 | Si 52% | 2.64 | 1.58 | 1.48 | 1.90 |
| 58 | 8.29 | Si 61% | 2.86 | 1.30 | 1.24 | 1.80 |
| 59 | 8.33 | Si 71% | 2.15 | 1.92 | 1.33 | 1.80 |
| 60 | 8.42 | Si 74% | 1.75 | 2.30 | 1.73 | 1.93 |
| 61 | 8.74 | Si 55% | 2.61 | 1.37 | 1.14 | 1.71 |
| 62 | 9.03 | Si 54% | 2.06 | 1.54 | 1.49 | 1.70 |
| 63 | 10.65 | Si 87% | 1.11 | 1.22 | 1.62 | 1.32 |
| 64 | 10.73 | Si 76% | 1.04 | 0.82 | 1.57 | 1.14 |
| 65 | 11.05 | Si 87% | 0.81 | 1.28 | 1.31 | 1.13 |
| 66 | 11.15 | Si 73% | 1.34 | 1.52 | 1.27 | 1.38 |

Over the whole mesh, with the branches numbered by frequency at each wave vector:

| Branch | Range (THz) | Mean γ | Its standard deviation | Heat capacity at 300 K (k) | Mostly |
| --- | --- | --- | --- | --- | --- |
| 1 | 0.34 to 1.31 | 3.04 | 1.47 | 0.997 | Zn 49% |
| 2 | 0.39 to 1.55 | 3.11 | 1.20 | 0.996 | Cu 49% |
| 3 | 0.70 to 1.76 | 2.76 | 0.70 | 0.995 | Cu 49% |
| 4 | 1.37 to 1.88 | 2.68 | 0.73 | 0.994 | Cu 54% |
| 5 | 1.54 to 1.97 | 2.65 | 0.46 | 0.993 | Cu 50% |
| 6 | 1.69 to 2.11 | 2.41 | 0.45 | 0.992 | Cu 53% |
| 7 | 1.81 to 2.24 | 2.39 | 0.36 | 0.991 | Cu 53% |
| 8 | 1.92 to 2.35 | 2.30 | 0.26 | 0.990 | Cu 52% |
| 9 | 2.00 to 2.54 | 2.28 | 0.26 | 0.989 | Zn 49% |
| 10 | 2.15 to 2.59 | 2.30 | 0.28 | 0.988 | Zn 49% |
| 11 | 2.23 to 2.68 | 2.29 | 0.25 | 0.987 | Zn 50% |
| 12 | 2.32 to 2.74 | 2.29 | 0.23 | 0.986 | Zn 51% |
| 13 | 2.42 to 2.83 | 2.21 | 0.19 | 0.985 | Zn 53% |
| 14 | 2.57 to 2.89 | 2.19 | 0.17 | 0.984 | Zn 56% |
| 15 | 2.67 to 2.98 | 2.25 | 0.17 | 0.983 | Zn 55% |
| 16 | 2.76 to 3.07 | 2.29 | 0.19 | 0.982 | Zn 54% |
| 17 | 2.91 to 3.16 | 2.30 | 0.17 | 0.981 | Zn 54% |
| 18 | 2.94 to 3.25 | 2.25 | 0.13 | 0.980 | Zn 54% |
| 19 | 3.06 to 3.30 | 2.24 | 0.13 | 0.979 | Zn 55% |
| 20 | 3.14 to 3.37 | 2.19 | 0.16 | 0.978 | Zn 57% |
| 21 | 3.23 to 3.48 | 2.18 | 0.15 | 0.977 | Zn 53% |
| 22 | 3.30 to 3.54 | 2.13 | 0.15 | 0.975 | Zn 50% |
| 23 | 3.42 to 3.60 | 2.12 | 0.14 | 0.974 | Cu 48% |
| 24 | 3.51 to 3.69 | 2.15 | 0.18 | 0.973 | Cu 52% |
| 25 | 3.60 to 3.80 | 2.10 | 0.15 | 0.972 | Cu 52% |
| 26 | 3.68 to 3.85 | 2.12 | 0.11 | 0.970 | Cu 54% |
| 27 | 3.76 to 3.93 | 2.12 | 0.11 | 0.969 | Cu 55% |
| 28 | 3.81 to 4.01 | 2.12 | 0.10 | 0.968 | Cu 56% |
| 29 | 3.89 to 4.12 | 2.08 | 0.11 | 0.967 | Cu 56% |
| 30 | 3.95 to 4.18 | 2.08 | 0.10 | 0.965 | Cu 57% |
| 31 | 4.01 to 4.25 | 2.05 | 0.11 | 0.964 | Cu 55% |
| 32 | 4.13 to 4.32 | 2.06 | 0.10 | 0.963 | Cu 55% |
| 33 | 4.20 to 4.41 | 2.10 | 0.13 | 0.961 | Cu 57% |
| 34 | 4.23 to 4.52 | 2.08 | 0.11 | 0.960 | Cu 57% |
| 35 | 4.33 to 4.61 | 2.12 | 0.12 | 0.958 | Cu 61% |
| 36 | 4.46 to 4.74 | 2.11 | 0.18 | 0.956 | Cu 59% |
| 37 | 4.55 to 4.88 | 2.08 | 0.13 | 0.954 | Cu 55% |
| 38 | 4.64 to 5.00 | 2.04 | 0.10 | 0.952 | Cu 54% |
| 39 | 4.75 to 5.14 | 2.11 | 0.12 | 0.950 | Cu 55% |
| 40 | 4.81 to 5.24 | 2.09 | 0.11 | 0.948 | Cu 53% |
| 41 | 4.95 to 5.31 | 2.10 | 0.11 | 0.946 | Cu 54% |
| 42 | 5.01 to 5.38 | 2.08 | 0.07 | 0.944 | Zn 48% |
| 43 | 5.14 to 5.47 | 2.09 | 0.09 | 0.942 | Zn 50% |
| 44 | 5.32 to 5.52 | 2.07 | 0.08 | 0.939 | Zn 47% |
| 45 | 5.45 to 5.70 | 2.03 | 0.08 | 0.936 | Cu 48% |
| 46 | 5.58 to 5.86 | 2.02 | 0.07 | 0.934 | Cu 48% |
| 47 | 5.78 to 6.08 | 2.05 | 0.06 | 0.929 | Cu 61% |
| 48 | 5.92 to 6.21 | 1.97 | 0.12 | 0.925 | Cu 62% |
| 49 | 6.07 to 6.38 | 2.08 | 0.14 | 0.921 | Cu 64% |
| 50 | 6.32 to 6.77 | 2.06 | 0.12 | 0.913 | Cu 59% |
| 51 | 6.52 to 7.01 | 1.90 | 0.06 | 0.907 | Cu 46% |
| 52 | 6.71 to 7.29 | 1.95 | 0.10 | 0.902 | Cu 46% |
| 53 | 6.85 to 7.36 | 1.98 | 0.11 | 0.898 | Cu 46% |
| 54 | 7.05 to 7.54 | 2.03 | 0.11 | 0.891 | Si 53% |
| 55 | 7.37 to 7.63 | 2.04 | 0.09 | 0.887 | Si 59% |
| 56 | 7.57 to 7.79 | 1.99 | 0.05 | 0.883 | Si 60% |
| 57 | 7.76 to 8.19 | 1.94 | 0.10 | 0.875 | Si 55% |
| 58 | 8.04 to 8.31 | 1.85 | 0.04 | 0.870 | Si 56% |
| 59 | 8.30 to 8.50 | 1.83 | 0.04 | 0.862 | Si 74% |
| 60 | 8.43 to 8.71 | 1.84 | 0.07 | 0.857 | Si 71% |
| 61 | 8.71 to 8.86 | 1.76 | 0.06 | 0.851 | Si 69% |
| 62 | 8.82 to 9.02 | 1.70 | 0.04 | 0.846 | Si 64% |
| 63 | 10.51 to 10.68 | 1.27 | 0.04 | 0.791 | Si 85% |
| 64 | 10.65 to 10.79 | 1.15 | 0.04 | 0.787 | Si 81% |
| 65 | 10.83 to 11.09 | 1.16 | 0.03 | 0.778 | Si 84% |
| 66 | 11.04 to 11.17 | 1.31 | 0.04 | 0.773 | Si 79% |

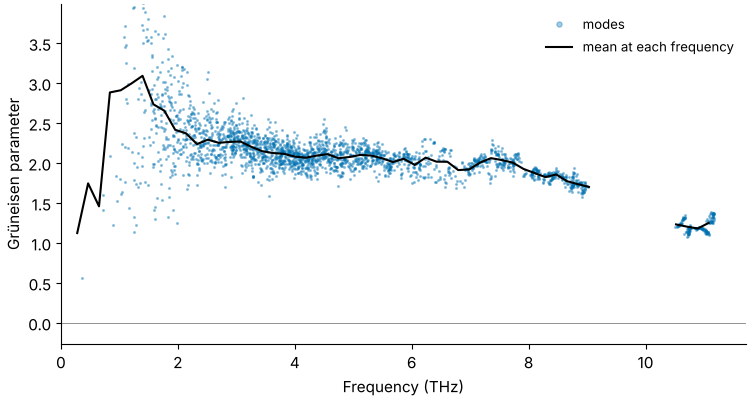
The volume Grüneisen parameters of 2,500 modes of S1095 picked at random from the mesh, of which 19 lie outside the plot. A positive one softens as the crystal swells. Modes with a negative one hold 0.0% of the heat capacity at 300 K.

#### Expansion to first order

Warming at a fixed cell builds up a thermal pressure, positive in compression, whose slope with temperature is Σ c·γᵢ/V over the modes, where c is a mode's heat capacity. Letting the cell yield turns that into α = S·Σ c·γ/V. At 300 K, Cv = 2.8187 k per atom and V = 13.044 Å³ per atom, so Cv/V = 2.9836 MPa/K.

| Direction | γ, weighted by heat capacity | Thermal pressure's slope (MPa/K) | α (10⁻⁶/K) |
| --- | --- | --- | --- |
| xx | 2.220 | 6.623 | 21.55 |
| yy | 2.204 | 6.575 | 20.44 |
| zz | 1.934 | 5.770 | 13.65 |
| yz | 0.129 | 0.384 | 2.37 |
| xz | −0.114 | −0.340 | −10.90 |
| xy | −0.015 | −0.045 | −0.95 |

The first three add up to a volume coefficient of 55.6×10⁻⁶/K, and the shears are engineering strains. The tensor's principal values are 10.8, 20.3, 24.6×10⁻⁶/K. Zero-point motion alone swells the static cell by 0.64% in volume. The heat capacity at constant pressure adds T·V·α·C·α, which is 0.1022 k per atom at 300 K.

| T (K) | γ = αBV/Cv | α along a (10⁻⁶/K) | along b | along c | α volume | Volume over the static one (%) | Cp (J/(K mol of atoms)) |
| --- | --- | --- | --- | --- | --- | --- | --- |
| 30 | 2.450 | 3.14 | 4.21 | 1.88 | 9.32 | 0.651 | 3.373 |
| 40 | 2.362 | 5.68 | 6.57 | 2.93 | 15.30 | 0.663 | 5.748 |
| 50 | 2.309 | 8.05 | 8.71 | 4.08 | 20.97 | 0.681 | 8.072 |
| 75 | 2.234 | 12.63 | 12.74 | 6.79 | 32.33 | 0.749 | 12.902 |
| 100 | 2.191 | 15.62 | 15.31 | 8.83 | 39.93 | 0.840 | 16.297 |
| 125 | 2.164 | 17.55 | 16.96 | 10.24 | 44.94 | 0.946 | 18.639 |
| 150 | 2.145 | 18.83 | 18.06 | 11.23 | 48.31 | 1.063 | 20.278 |
| 200 | 2.123 | 20.32 | 19.35 | 12.43 | 52.29 | 1.316 | 22.328 |
| 250 | 2.111 | 21.10 | 20.04 | 13.09 | 54.41 | 1.583 | 23.516 |
| 300 | 2.104 | 21.55 | 20.44 | 13.48 | 55.65 | 1.858 | 24.286 |
| 350 | 2.100 | 21.84 | 20.69 | 13.73 | 56.43 | 2.139 | 24.833 |
| 400 | 2.097 | 22.02 | 20.85 | 13.89 | 56.95 | 2.422 | 25.254 |
| 450 | 2.095 | 22.15 | 20.97 | 14.01 | 57.31 | 2.708 | 25.596 |
| 500 | 2.093 | 22.25 | 21.05 | 14.09 | 57.57 | 2.995 | 25.889 |
| 600 | 2.091 | 22.37 | 21.16 | 14.20 | 57.92 | 3.573 | 26.383 |
| 700 | 2.090 | 22.45 | 21.23 | 14.27 | 58.13 | 4.153 | 26.809 |
| 800 | 2.089 | 22.50 | 21.28 | 14.32 | 58.27 | 4.735 | 27.197 |
| 900 | 2.089 | 22.53 | 21.31 | 14.35 | 58.37 | 5.318 | 27.563 |

Under 30 K the mesh is too coarse for the few modes that count. By 1000 K the strain from warming has passed 1.7% in the mean or 3% in one direction, and a theory of first order gives no value.

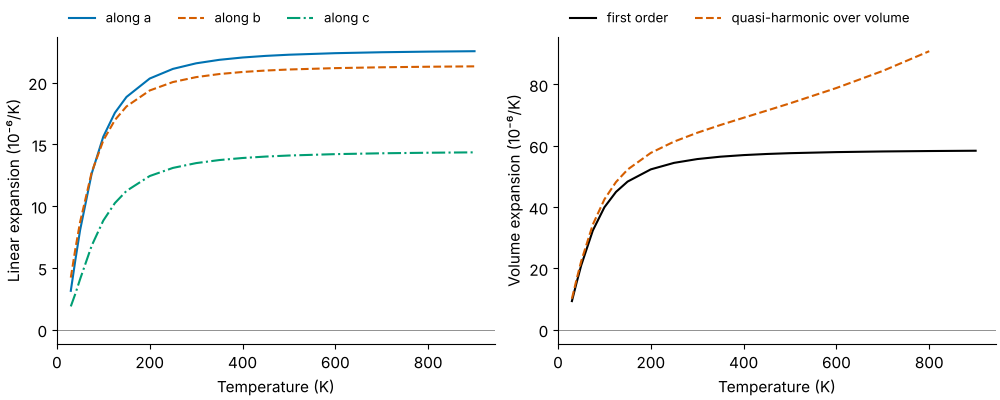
The coefficients of thermal expansion of S1095, along the conventional cell's axes to first order (left) and of its volume (right). The first-order curves end before the strain from warming passes 1.7% in the mean or 3% in one direction. The quasi-harmonic curve ends where its least free energy leaves the volumes in the fit, or at 1,000 K.

#### The quasi-harmonic approximation over volume

At each of these volumes the cell's shape and the atoms were relaxed in the static potential, and the phonons were calculated again. Energies are in meV per atom, the static one being measured from the static minimum.

| Change (%) | Volume (Å³/atom) | Static energy | Static pressure (GPa) | Lowest mode (THz) | Mean (THz) | Phonons' free energy at 0 K | 300 K | 600 K | 900 K | In the fit |
| --- | --- | --- | --- | --- | --- | --- | --- | --- | --- | --- |
| −3.5 | 12.587 | 6.07 | 4.422 | 0.35 | 5.264 | 32.65 | −20.83 | −153.39 | −325.62 | yes |
| −2.0 | 12.783 | 1.92 | 2.406 | 0.35 | 5.113 | 31.72 | −23.36 | −158.24 | −332.82 | yes |
| −1.0 | 12.913 | 0.47 | 1.164 | 0.35 | 5.015 | 31.11 | −25.06 | −161.49 | −337.66 | yes |
| 0.0 | 13.044 | 0.00 | 0.000 | 0.34 | 4.918 | 30.51 | −26.79 | −164.82 | −342.62 | yes |
| 1.0 | 13.174 | 0.45 | −1.092 | 0.34 | 4.825 | 29.93 | −28.47 | −168.05 | −347.43 | yes |
| 2.0 | 13.304 | 1.76 | −2.120 | 0.34 | 4.733 | 29.36 | −30.16 | −171.32 | −352.29 | yes |
| 3.5 | 13.500 | 5.24 | −3.547 | 0.33 | 4.599 | 28.53 | −32.73 | −176.28 | −359.69 | yes |
| 5.0 | 13.696 | 10.37 | −4.845 | 0.33 | 4.467 | 27.71 | −35.40 | −181.45 | −367.39 | yes |
| 7.0 | 13.957 | 19.54 | −6.385 | 0.21 | 4.299 | 26.67 | −39.00 | −188.45 | −377.84 | yes |
| 9.5 | 14.283 | 34.27 | −8.036 | 0.38i | 4.097 | 25.42 | −43.64 | −197.42 | −391.16 | no |

Modes that are imaginary or under 0.1 THz are left out of the sums, and take their entropy with them. So the fit uses the longest run of volumes round the static one in which a real lowest mode keeps a third of its frequency, the share that is left out changes by under 0.05%, the cell relaxed, and the results lie on smooth curves.

The static energy is fitted by a third-order Birch–Murnaghan curve, which gives the calculated pressures within 0.01 GPa, and the phonons' free energy by a parabola, which misses it at 300 K by at most 0.050 meV per atom. Their sum F is least at the equilibrium volume. There B = V·∂²F/∂V², α = (∂s/∂V)/B with s the entropy, and Cp = Cv + T·V·B·α².

| T (K) | Volume (Å³/atom) | B (GPa) | α volume (10⁻⁶/K) | The same to first order | Cp (J/(K mol of atoms)) |
| --- | --- | --- | --- | --- | --- |
| 0 | 13.1280 | 110.5 | 0.0 | 0.0 | 0.000 |
| 50 | 13.1335 | 109.9 | 22.3 | 21.0 | 8.235 |
| 75 | 13.1427 | 109.2 | 34.3 | 32.3 | 13.090 |
| 100 | 13.1557 | 108.3 | 42.5 | 39.9 | 16.488 |
| 125 | 13.1704 | 107.3 | 48.2 | 44.9 | 18.825 |
| 150 | 13.1872 | 106.3 | 52.2 | 48.3 | 20.460 |
| 200 | 13.2235 | 104.3 | 57.7 | 52.3 | 22.512 |
| 250 | 13.2629 | 102.2 | 61.3 | 54.4 | 23.720 |
| 300 | 13.3046 | 100.0 | 64.2 | 55.6 | 24.526 |
| 350 | 13.3485 | 97.8 | 66.8 | 56.4 | 25.128 |
| 400 | 13.3937 | 95.6 | 69.1 | 56.9 | 25.620 |
| 450 | 13.4409 | 93.3 | 71.5 | 57.3 | 26.052 |
| 500 | 13.4899 | 91.1 | 73.8 | 57.6 | 26.455 |
| 600 | 13.5933 | 86.4 | 78.8 | 57.9 | 27.237 |
| 700 | 13.7046 | 81.6 | 84.4 | 58.1 | 28.057 |
| 800 | 13.8251 | 76.7 | 90.8 | 58.3 | 28.973 |

By 900 K the least free energy has left the volumes in the fit, and no value is given.

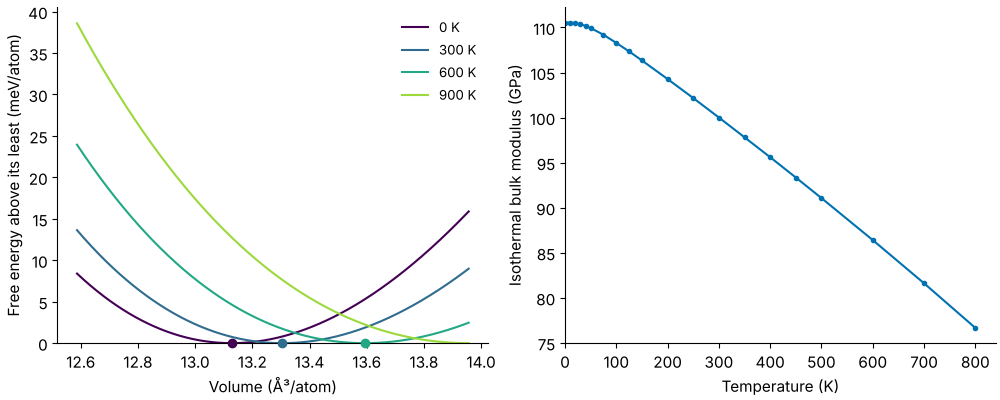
The fitted quasi-harmonic free energy of S1095 against volume, each curve measured from its own lowest value, with a dot on each minimum that lies inside the range (left). The bulk modulus is the curvature at the minimum (right).

#### Error bars

The first-order calculation was repeated with a supercell of 1320 atoms, a mesh of 10×6×4 and strains of ±1.0%. Its lowest mode is 0.49 THz. At 300 K the two runs give the following.

| Run | α along a (10⁻⁶/K) | along b | along c | α volume | γ = αBV/Cv | Static B (GPa) | Cp (J/(K mol of atoms)) | Entropy (J/(K mol of atoms)) |
| --- | --- | --- | --- | --- | --- | --- | --- | --- |
| Main | 21.55 | 20.44 | 13.48 | 55.65 | 2.10 | 112.83 | 24.29 | 35.14 |
| Repeated | 20.55 | 20.74 | 13.91 | 55.35 | 2.10 | 112.94 | 24.27 | 35.14 |

The fit over volume was repeated without an outer volume.

| Fit | B (GPa) | α volume (10⁻⁶/K) |
| --- | --- | --- |
| All volumes | 100.01 | 64.23 |
| Without the smallest | 99.65 | 64.32 |
| Without the largest | 100.68 | 63.44 |

The potential was tested against r²SCAN+rVV10 in a cell of 22 atoms of S1095, at rest and with every atom moved at random by about 0.06 Å along each axis, one way and then the opposite way. The part of the forces that changes sign is harmonic, and the part that keeps its sign is anharmonic.

| Part | DFT's rms force (eV/Å) | The potential's over DFT's, by least squares | Rms miss |
| --- | --- | --- | --- |
| Harmonic | 0.4174 | 1.04 | 5% |
| Anharmonic | 0.0579 | 1.00 | 7% |

Scaling each set of constants to match DFT gives a further row. The expansion goes as the cubic constants over the square of the harmonic ones, γ as their plain ratio, B as the harmonic ones, and the entropy as −1.5R times their logarithm.

| Value | Source | Arithmetic | Change |
| --- | --- | --- | --- |
| Volume expansion, first order (10⁻⁶/K) | supercell, mesh and strain | 55.35 − 55.65 | −0.30 |
| Volume expansion, first order (10⁻⁶/K) | the two theories | 64.23 − 55.65 | 8.58 |
| Volume expansion, first order (10⁻⁶/K) | the potential against DFT | 55.65 × (1.04²/1.00 − 1) | 4.54 |
| Volume expansion, quasi-harmonic over volume (10⁻⁶/K) | the two theories | 55.65 − 64.23 | −8.58 |
| Volume expansion, quasi-harmonic over volume (10⁻⁶/K) | the fit's range | 63.44 − 64.23 | −0.79 |
| Volume expansion, quasi-harmonic over volume (10⁻⁶/K) | the potential against DFT | 64.23 × (1.04²/1.00 − 1) | 5.24 |
| Grüneisen parameter, αBV/Cv | supercell, mesh and strain | 2.10 − 2.10 | 0.00 |
| Grüneisen parameter, αBV/Cv | the two theories | 8.58 × 0.0378, which is BV/Cv in 10⁶ K | 0.32 |
| Grüneisen parameter, αBV/Cv | the potential against DFT | 2.10 × (1.04/1.00 − 1) | 0.08 |
| Cp (J/(K mol of atoms)) | supercell, mesh and strain | 24.27 − 24.29 | −0.02 |
| Cp (J/(K mol of atoms)) | the expansion's bar | 2 × 9.71/55.65 × 0.85, which is Cp − Cv | 0.30 |
| Vibrational entropy (J/(K mol of atoms)) | supercell, mesh and strain | 35.14 − 35.14 | 0.00 |
| Vibrational entropy (J/(K mol of atoms)) | the potential against DFT | 1.5R × ln 1.04 | 0.49 |
| Static bulk modulus (GPa) | supercell, mesh and strain | 112.94 − 112.83 | 0.11 |
| Static bulk modulus (GPa) | the potential against DFT | 112.83 × (1/1.04 − 1) | −4.34 |
| Bulk modulus, quasi-harmonic over volume (GPa) | the fit's range | 100.68 − 100.01 | 0.67 |
| Bulk modulus, quasi-harmonic over volume (GPa) | the potential against DFT | 100.01 × (1/1.04 − 1) | −3.85 |

A value's bar is the root of the sum of the squares of its changes, and at least one in the last place that is printed.

### The polymorph's values

| At 300 K | Value | Error bar | The bar covers |
| --- | --- | --- | --- |
| Volume expansion, first order (10⁻⁶/K) | 55.6 | ±9.7 | supercell, mesh and strain; the two theories; the potential against DFT |
| Volume expansion, quasi-harmonic over volume (10⁻⁶/K) | 64.2 | ±10.1 | the two theories; the fit's range; the potential against DFT |
| Grüneisen parameter, αBV/Cv | 2.10 | ±0.33 | supercell, mesh and strain; the two theories; the potential against DFT |
| Cp (J/(K mol of atoms)) | 24.29 | ±0.30 | supercell, mesh and strain; the expansion's bar |
| Vibrational entropy (J/(K mol of atoms)) | 35.14 | ±0.49 | supercell, mesh and strain; the potential against DFT |
| Static bulk modulus (GPa) | 112.8 | ±4.3 | supercell, mesh and strain; the potential against DFT |
| Bulk modulus, quasi-harmonic over volume (GPa) | 100.0 | ±3.9 | the fit's range; the potential against DFT |
| Cp (J/(g K)) | 0.420 | ±0.005 | supercell, mesh and strain; the expansion's bar |
| Debye temperature of the hot limit, from the mean square frequency (K) | 342 | not calculated | nothing |

The linear expansion of S1095 at 300 K, to first order and in 10⁻⁶/K, is:

| Run | Along a | Along b | Along c | Least principal value | Middle | Greatest |
| --- | --- | --- | --- | --- | --- | --- |
| Main | 21.6 | 20.4 | 13.5 | 10.8 | 20.3 | 24.6 |
| Repeated with other settings | 20.5 | 20.7 | 13.9 | 11.6 | 20.0 | 23.7 |

As a test, six supercells were drawn from the harmonic phonons' own distribution of displacements, with zero-point motion. This is the rms force that the harmonic constants miss in them, as a share of the whole, at the first of 100, 300 and 600 K where it passes 40%. The test's supercell is smaller than the phonons', and has harmonic constants of its own. A large share need not shift an element's mean frequency much.

| T (K) | All atoms of S1095 | Si | Cu | Zn |
| --- | --- | --- | --- | --- |
| 600 | 46% | 45% | 46% | 46% |

No bar covers anharmonicity beyond the quasi-harmonic level or the functional's error. The test against DFT enters only as overall ratios of the forces in a fixed cell, and strains nothing, so the potential's error can be far over these bars, most of all in the bulk modulus. In S1095 46% of the rms force at 600 K isn't harmonic, so its values at that temperature and above are rough. Values above room temperature assume that the phase survives. The electrons' heat capacity is left out.

## Powder patterns and thermal motion of polymorph S1095

DFT here is VASP in r²SCAN+rVV10.

The phonons here are calculated in the learned interatomic potential that was used for the structure search.

A powder pattern is how a laboratory would recognise the phase. The lines' places follow from the cell by Bragg's law, λ = 2d sin θ, and their strengths from the structure factor F = Σ f·exp(−2π² g·U·g)·exp(2πi g·r), summed over the atoms. Here g is the reciprocal vector of length 1/d, r an atom's place, U its tensor of mean square displacements, and f its scattering strength. For X-rays f starts at the atomic number and falls with sin θ/λ, and for neutrons it's a fixed length, which doesn't grow with the atomic number. Both come from standard tables for neutral, natural atoms. The wavelength is set to λ = 1.5406 Å (copper Kα₁) throughout.

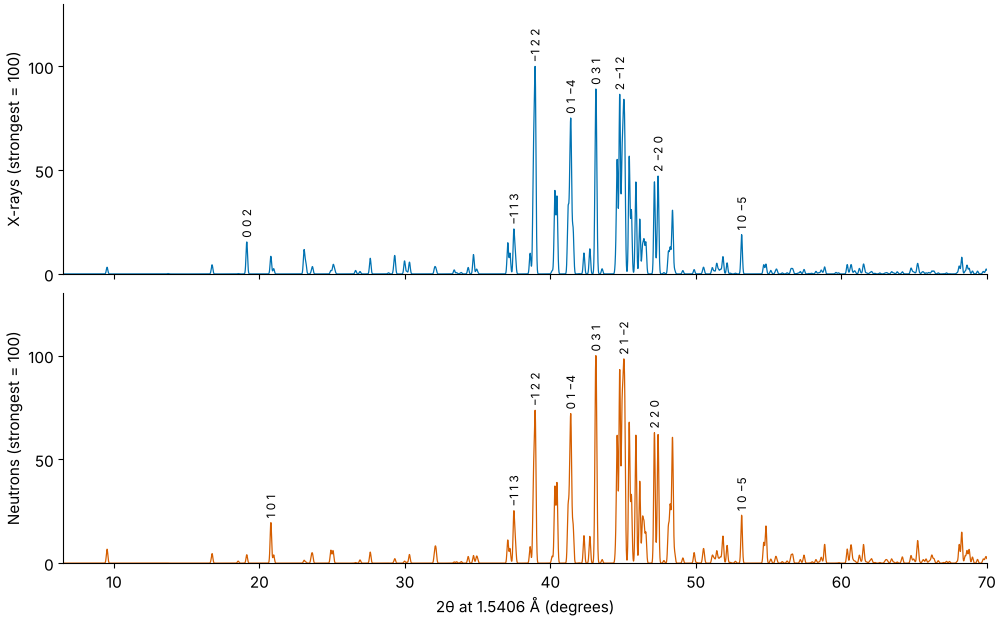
The calculated powder pattern of S1095, for X-rays (top) and neutrons (bottom). Lines are given a full width of 0.12°, and some strong peaks are labelled, in the conventional cell of S1095, by the reflection that adds the most at their top.

### Polymorph S1095

DFT's static cell, in P1, has a = 4.748, b = 6.411 and c = 9.226 Å, with α = 89.8°, β = 89.2° and γ = 89.7°. The thermal strain comes from the learned potential's phonons in twelve strained cells. To first order it is the elastic compliance times Σ E·γ/V, where E is a mode's energy with its zero-point part, γ its Grüneisen tensor and V the volume. At 300 K that gives 0.71%, 0.67% and 0.47% along a, b and c. The cell then has a = 4.782, b = 6.454 and c = 9.269 Å, with α = 89.8°, β = 89.4° and γ = 89.7°, which is 1.9% larger in volume. The fractional coordinates are left as DFT's.

#### Thermal motion

An atom of mass m has U = Σ E·e·e*/(m·ω²), averaged over the mesh's wave vectors and summed over the branches, where E is a mode's energy with its zero-point part and e the atom's part of its eigenvector. These come from the learned potential's harmonic phonons, on a mesh of 12×10×6. A finite mesh misses a little of the longest waves' motion. At 300 K the distinct sites have the following, in Å², with B = 8π²U for the mean.

| Element and Wyckoff letter | x | y | z | Least U | Middle | Greatest | Mean U | B |
| --- | --- | --- | --- | --- | --- | --- | --- | --- |
| Si a | 0.2250 | 0.7342 | 0.7486 | 0.0060 | 0.0080 | 0.0095 | 0.0078 | 0.62 |
| Si a | 0.7318 | 0.2413 | 0.7648 | 0.0067 | 0.0079 | 0.0117 | 0.0087 | 0.69 |
| Si a | 0.2347 | 0.6321 | 0.2655 | 0.0057 | 0.0084 | 0.0106 | 0.0082 | 0.65 |
| Si a | 0.7400 | 0.1350 | 0.2480 | 0.0062 | 0.0083 | 0.0105 | 0.0083 | 0.66 |
| Cu a | 0.4725 | 0.9857 | 0.8885 | 0.0062 | 0.0124 | 0.0163 | 0.0116 | 0.92 |
| Cu a | 0.4988 | 0.4907 | 0.6171 | 0.0060 | 0.0140 | 0.0162 | 0.0121 | 0.95 |
| Cu a | 0.9808 | 0.8822 | 0.3950 | 0.0053 | 0.0123 | 0.0166 | 0.0114 | 0.90 |
| Cu a | 0.9871 | 0.3894 | 0.1211 | 0.0059 | 0.0121 | 0.0149 | 0.0110 | 0.86 |
| Cu a | 0.2625 | 0.0051 | 0.1666 | 0.0073 | 0.0101 | 0.0172 | 0.0115 | 0.91 |
| Cu a | 0.6992 | 0.5100 | 0.3470 | 0.0072 | 0.0132 | 0.0169 | 0.0124 | 0.98 |
| Cu a | 0.7442 | 0.1893 | 0.5070 | 0.0059 | 0.0070 | 0.0125 | 0.0085 | 0.67 |
| Cu a | 0.2278 | 0.6865 | 0.0048 | 0.0064 | 0.0067 | 0.0134 | 0.0088 | 0.70 |
| Cu a | 0.4831 | 0.8795 | 0.4033 | 0.0055 | 0.0120 | 0.0255 | 0.0144 | 1.13 |
| Cu a | 0.2032 | 0.3637 | 0.8400 | 0.0079 | 0.0132 | 0.0152 | 0.0121 | 0.96 |
| Zn a | 0.2306 | 0.0958 | 0.6293 | 0.0093 | 0.0121 | 0.0131 | 0.0115 | 0.91 |
| Zn a | 0.7422 | 0.6042 | 0.8789 | 0.0097 | 0.0117 | 0.0126 | 0.0113 | 0.89 |
| Zn a | 0.2518 | 0.2627 | 0.3741 | 0.0091 | 0.0097 | 0.0129 | 0.0106 | 0.83 |
| Zn a | 0.7197 | 0.7645 | 0.1366 | 0.0091 | 0.0107 | 0.0136 | 0.0112 | 0.88 |
| Zn a | 0.9696 | 0.0380 | 0.9553 | 0.0070 | 0.0123 | 0.0250 | 0.0148 | 1.17 |
| Zn a | 0.0074 | 0.5245 | 0.5551 | 0.0069 | 0.0103 | 0.0356 | 0.0176 | 1.39 |
| Zn a | 0.4859 | 0.3401 | 0.0628 | 0.0070 | 0.0110 | 0.0278 | 0.0153 | 1.21 |
| Zn a | 0.7317 | 0.8560 | 0.6464 | 0.0068 | 0.0098 | 0.0142 | 0.0103 | 0.81 |

| T (K) | Mean U of Si | Mean U of Cu | Mean U of Zn |
| --- | --- | --- | --- |
| 0 | 0.0027 | 0.0023 | 0.0024 |
| 100 | 0.0038 | 0.0043 | 0.0048 |
| 200 | 0.0059 | 0.0078 | 0.0087 |
| 300 | 0.0083 | 0.0114 | 0.0128 |
| 400 | 0.0108 | 0.0151 | 0.0170 |
| 600 | 0.0159 | 0.0224 | 0.0253 |
| 900 | 0.0236 | 0.0336 | 0.0379 |

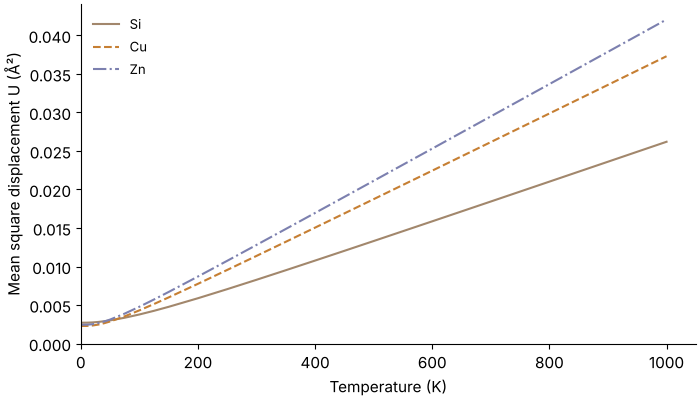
The harmonic mean square displacement along one direction in S1095, averaged over directions and over each element's atoms. What remains at 0 K is zero-point motion.

#### The strongest X-ray line, worked through

For 2 −1 2, d = 2.0227 Å, so 2θ = 44.77° and sin θ/λ = 0.2472 per Å. Each element's sum is over its atoms in the calculated cell of 22, and holds their phases and thermal factors.

| Element | f (electrons) | Sum, real part | Imaginary part |
| --- | --- | --- | --- |
| Si | 8.90 | 0.104 | −0.124 |
| Cu | 21.80 | 1.088 | −6.174 |
| Zn | 22.58 | 0.959 | −4.720 |

Adding f times each sum gives |F| = 246.7 electrons. The line's strength is |F|² times the number of equivalent reflections, 2, times the Lorentz and polarisation factor (1 + cos²2θ)/(sin²θ·cos θ) = 11.2. Neutrons have the same form without the factor 1 + cos²2θ.

#### Lines

From 2θ = 3.1° to 70°, 175 distinct reflections reach 1% of the strongest for X-rays or for neutrons. These are the 150 strongest. Reflections that overlap are listed apart.

| h k l | d (Å) | 2θ (°) | Equivalents | X-ray F (electrons) | X-ray strength (strongest = 100) | Neutron F (fm) | Neutron strength (strongest = 100) |
| --- | --- | --- | --- | --- | --- | --- | --- |
| 0 0 1 | 9.2685 | 9.53 | 2 | 10.8 | 4.9 | 5.3 | 9.3 |
| 0 1 −1 | 5.2879 | 16.75 | 2 | 21.9 | 6.4 | 7.5 | 6.1 |
| 0 0 2 | 4.6342 | 19.14 | 2 | 48.0 | 23.5 | 8.2 | 5.6 |
| 1 0 1 | 4.2688 | 20.79 | 2 | 38.8 | 12.9 | 19.4 | 27.1 |
| 1 0 −1 | 4.2302 | 20.98 | 2 | 21.5 | 3.9 | 8.8 | 5.5 |
| 1 1 0 | 3.8515 | 23.07 | 2 | 50.0 | 17.2 | 5.7 | 1.9 |
| 1 −1 0 | 3.8324 | 23.19 | 2 | 34.7 | 8.2 | 3.5 | 0.7 |
| 0 1 2 | 3.7703 | 23.58 | 2 | 14.3 | 1.3 | 8.4 | 4.0 |
| 0 1 −2 | 3.7583 | 23.65 | 2 | 27.4 | 4.9 | 9.6 | 5.2 |
| 1 1 1 | 3.5706 | 24.92 | 2 | 20.6 | 2.5 | 13.0 | 8.5 |
| 1 −1 1 | 3.5503 | 25.06 | 2 | 28.4 | 4.7 | 12.7 | 8.1 |
| 1 1 −1 | 3.5429 | 25.12 | 2 | 22.9 | 3.0 | 2.4 | 0.3 |
| −1 1 1 | 3.5329 | 25.19 | 2 | 19.1 | 2.1 | 1.3 | 0.1 |
| 1 0 2 | 3.3464 | 26.62 | 2 | 22.3 | 2.5 | 2.9 | 0.4 |
| 1 0 −2 | 3.3093 | 26.92 | 2 | 18.8 | 1.8 | 7.0 | 2.1 |
| 0 2 0 | 3.2268 | 27.62 | 2 | 49.3 | 11.5 | 13.3 | 7.4 |
| 0 2 1 | 3.0506 | 29.25 | 2 | 30.1 | 3.8 | 3.4 | 0.4 |
| 0 2 −1 | 3.0443 | 29.31 | 2 | 52.7 | 11.5 | 8.7 | 2.8 |
| 1 1 2 | 2.9782 | 29.98 | 2 | 49.1 | 9.6 | 6.1 | 1.3 |
| 1 −1 2 | 2.9635 | 30.13 | 2 | 22.0 | 1.9 | 4.1 | 0.6 |
| 1 1 −2 | 2.9462 | 30.31 | 2 | 43.3 | 7.3 | 12.3 | 5.3 |
| −1 1 2 | 2.9433 | 30.34 | 2 | 20.6 | 1.6 | 4.0 | 0.6 |
| 0 1 3 | 2.7903 | 32.05 | 2 | 35.4 | 4.3 | 15.7 | 7.7 |
| 0 1 −3 | 2.7830 | 32.14 | 2 | 31.5 | 3.4 | 16.7 | 8.7 |
| 1 2 0 | 2.6812 | 33.39 | 2 | 30.6 | 2.9 | 5.3 | 0.8 |
| 1 0 3 | 2.6082 | 34.36 | 2 | 40.0 | 4.7 | 12.7 | 4.4 |
| 1 2 1 | 2.5818 | 34.72 | 2 | 57.9 | 9.7 | 12.5 | 4.2 |
| 1 0 −3 | 2.5818 | 34.72 | 2 | 39.6 | 4.5 | 5.7 | 0.9 |
| 1 −2 1 | 2.5665 | 34.93 | 2 | 30.1 | 2.6 | 11.1 | 3.3 |
| −1 2 1 | 2.5618 | 35.00 | 2 | 18.8 | 1.0 | 8.7 | 2.0 |
| 1 1 3 | 2.4230 | 37.07 | 2 | 95.3 | 22.7 | 25.3 | 15.3 |
| 1 −1 3 | 2.4134 | 37.23 | 2 | 77.9 | 15.0 | 20.1 | 9.6 |
| −1 1 3 | 2.3971 | 37.49 | 2 | 87.5 | 18.7 | 27.0 | 17.1 |
| 1 1 −3 | 2.3971 | 37.49 | 2 | 71.1 | 12.3 | 25.9 | 15.8 |
| 2 0 0 | 2.3907 | 37.59 | 2 | 75.7 | 13.9 | 24.7 | 14.2 |
| 1 2 2 | 2.3299 | 38.61 | 2 | 81.4 | 15.2 | 22.2 | 11.0 |
| 0 0 4 | 2.3171 | 38.83 | 2 | 157.5 | 56.0 | 39.9 | 35.2 |
| 1 −2 2 | 2.3158 | 38.86 | 2 | 97.5 | 21.4 | 27.7 | 17.0 |
| 1 2 −2 | 2.3117 | 38.93 | 2 | 171.6 | 66.2 | 42.6 | 39.9 |
| −1 2 2 | 2.3090 | 38.98 | 2 | 205.9 | 95.0 | 55.4 | 67.4 |
| 2 1 0 | 2.2457 | 40.12 | 2 | 32.5 | 2.2 | 14.8 | 4.5 |
| 2 −1 0 | 2.2381 | 40.26 | 2 | 48.0 | 4.8 | 11.8 | 2.9 |
| 0 2 3 | 2.2353 | 40.31 | 2 | 165.9 | 57.2 | 48.5 | 48.6 |
| 0 2 −3 | 2.2278 | 40.46 | 2 | 164.7 | 56.0 | 50.7 | 52.7 |
| 2 1 1 | 2.1884 | 41.22 | 2 | 149.8 | 44.4 | 41.7 | 34.5 |
| 0 1 4 | 2.1832 | 41.32 | 2 | 131.2 | 33.9 | 40.2 | 31.9 |
| 2 −1 1 | 2.1802 | 41.38 | 2 | 143.6 | 40.4 | 41.6 | 34.0 |
| 0 1 −4 | 2.1785 | 41.41 | 2 | 161.1 | 50.8 | 48.0 | 45.4 |
| 2 1 −1 | 2.1767 | 41.45 | 2 | 118.5 | 27.4 | 34.2 | 23.0 |
| −2 1 1 | 2.1710 | 41.57 | 2 | 127.3 | 31.5 | 35.2 | 24.2 |
| 2 0 2 | 2.1344 | 42.31 | 2 | 90.7 | 15.3 | 31.1 | 18.4 |
| 2 0 −2 | 2.1151 | 42.72 | 2 | 100.5 | 18.4 | 31.0 | 17.9 |
| 0 3 1 | 2.0971 | 43.10 | 2 | 224.7 | 90.4 | 70.7 | 91.6 |
| 1 0 4 | 2.0944 | 43.16 | 2 | 33.6 | 2.0 | 12.4 | 2.8 |
| 0 3 −1 | 2.0940 | 43.17 | 2 | 205.8 | 75.6 | 64.9 | 77.0 |
| 1 0 −4 | 2.0761 | 43.56 | 2 | 46.5 | 3.8 | 11.5 | 2.4 |
| 1 2 3 | 2.0341 | 44.51 | 2 | 80.8 | 10.9 | 24.7 | 10.6 |
| 2 1 2 | 2.0302 | 44.60 | 2 | 221.5 | 81.3 | 69.1 | 82.6 |
| 1 −2 3 | 2.0228 | 44.77 | 2 | 137.1 | 30.9 | 40.5 | 28.1 |
| 2 −1 2 | 2.0227 | 44.77 | 2 | 246.7 | 100.0 | 76.3 | 100.0 |
| −1 2 3 | 2.0160 | 44.93 | 2 | 160.4 | 41.9 | 54.9 | 51.4 |
| 1 2 −3 | 2.0160 | 44.93 | 2 | 145.1 | 34.4 | 49.1 | 41.1 |
| 2 1 −2 | 2.0117 | 45.03 | 2 | 239.9 | 93.4 | 75.9 | 97.9 |
| −2 1 2 | 2.0081 | 45.11 | 2 | 230.1 | 85.5 | 73.8 | 92.3 |
| 1 1 4 | 1.9952 | 45.42 | 2 | 232.2 | 85.8 | 74.7 | 93.4 |
| 1 −1 4 | 1.9890 | 45.57 | 2 | 170.7 | 46.0 | 51.7 | 44.5 |
| −1 1 4 | 1.9768 | 45.87 | 2 | 136.0 | 28.8 | 47.8 | 37.6 |
| 1 1 −4 | 1.9759 | 45.89 | 2 | 160.7 | 40.2 | 54.9 | 49.6 |
| 1 3 0 | 1.9656 | 46.14 | 2 | 161.9 | 40.2 | 57.9 | 54.6 |
| 1 −3 0 | 1.9580 | 46.33 | 2 | 111.2 | 18.8 | 41.5 | 27.9 |
| 0 3 2 | 1.9538 | 46.44 | 2 | 122.5 | 22.7 | 38.7 | 24.1 |
| 0 3 −2 | 1.9487 | 46.57 | 2 | 122.2 | 22.4 | 34.9 | 19.5 |
| 1 3 1 | 1.9259 | 47.15 | 2 | 130.8 | 25.0 | 45.4 | 32.3 |
| 2 2 0 | 1.9258 | 47.16 | 2 | 170.5 | 42.5 | 59.0 | 54.7 |
| 1 3 −1 | 1.9199 | 47.31 | 2 | 64.6 | 6.1 | 20.4 | 6.5 |
| 1 −3 1 | 1.9163 | 47.40 | 2 | 142.9 | 29.5 | 45.1 | 31.7 |
| 2 −2 0 | 1.9162 | 47.41 | 2 | 160.9 | 37.4 | 55.6 | 48.2 |
| −1 3 1 | 1.9152 | 47.43 | 2 | 56.6 | 4.6 | 19.0 | 5.6 |
| 2 0 3 | 1.9010 | 47.81 | 2 | 26.2 | 1.0 | 10.6 | 1.7 |
| 2 2 1 | 1.8896 | 48.11 | 2 | 105.5 | 15.5 | 39.2 | 23.3 |
| 0 2 4 | 1.8851 | 48.24 | 2 | 114.1 | 18.1 | 49.0 | 36.2 |
| 2 2 −1 | 1.8814 | 48.34 | 2 | 61.1 | 5.1 | 27.6 | 11.5 |
| 0 2 −4 | 1.8791 | 48.40 | 2 | 141.2 | 27.5 | 56.8 | 48.5 |
| 2 −2 1 | 1.8791 | 48.40 | 2 | 108.3 | 16.2 | 43.6 | 28.6 |
| −2 2 1 | 1.8739 | 48.54 | 2 | 44.8 | 2.7 | 21.2 | 6.7 |
| 0 0 5 | 1.8537 | 49.11 | 2 | 43.1 | 2.5 | 15.4 | 3.5 |
| 2 1 3 | 1.8266 | 49.88 | 2 | 49.7 | 3.2 | 22.2 | 7.0 |
| 2 1 −3 | 1.8065 | 50.48 | 2 | 33.7 | 1.4 | 13.9 | 2.7 |
| 1 3 −2 | 1.8046 | 50.54 | 2 | 22.8 | 0.6 | 12.3 | 2.1 |
| −2 1 3 | 1.8045 | 50.54 | 2 | 40.0 | 2.0 | 18.6 | 4.9 |
| −1 3 2 | 1.8027 | 50.59 | 2 | 18.9 | 0.4 | 10.3 | 1.5 |
| 2 2 2 | 1.7853 | 51.12 | 2 | 56.9 | 3.9 | 16.6 | 3.8 |
| 0 1 5 | 1.7833 | 51.18 | 2 | 33.2 | 1.3 | 13.8 | 2.6 |
| 0 1 −5 | 1.7801 | 51.28 | 2 | 39.6 | 1.9 | 14.4 | 2.8 |
| 2 −2 2 | 1.7751 | 51.44 | 2 | 79.6 | 7.6 | 24.4 | 8.1 |
| 2 2 −2 | 1.7714 | 51.55 | 2 | 50.0 | 3.0 | 14.0 | 2.6 |
| 0 3 3 | 1.7682 | 51.65 | 2 | 30.4 | 1.1 | 12.5 | 2.1 |
| −2 2 2 | 1.7665 | 51.71 | 2 | 46.5 | 2.6 | 13.6 | 2.5 |
| 0 3 −3 | 1.7626 | 51.83 | 2 | 57.8 | 3.9 | 21.6 | 6.2 |
| 1 2 4 | 1.7611 | 51.88 | 2 | 92.1 | 10.0 | 32.0 | 13.7 |
| 1 −2 4 | 1.7525 | 52.15 | 2 | 83.5 | 8.1 | 29.8 | 11.8 |
| 1 0 −5 | 1.7219 | 53.15 | 2 | 161.1 | 28.9 | 49.9 | 32.0 |
| 1 1 5 | 1.6775 | 54.67 | 2 | 80.2 | 6.7 | 33.2 | 13.6 |
| 1 −1 5 | 1.6733 | 54.82 | 2 | 72.1 | 5.4 | 32.4 | 12.8 |
| 2 0 4 | 1.6732 | 54.82 | 2 | 41.3 | 1.8 | 31.0 | 11.8 |
| 1 −3 3 | 1.6550 | 55.48 | 2 | 41.4 | 1.7 | 12.1 | 1.8 |
| 2 0 −4 | 1.6547 | 55.49 | 2 | 10.4 | 0.1 | 12.7 | 1.9 |
| −1 3 3 | 1.6527 | 55.56 | 2 | 38.4 | 1.5 | 3.9 | 0.2 |
| 1 3 −3 | 1.6527 | 55.56 | 2 | 38.2 | 1.5 | 12.8 | 2.0 |
| 2 2 −3 | 1.6263 | 56.54 | 2 | 61.1 | 3.6 | 20.7 | 5.0 |
| −2 2 3 | 1.6234 | 56.65 | 2 | 59.7 | 3.4 | 21.7 | 5.5 |
| 0 2 5 | 1.6097 | 57.18 | 2 | 43.5 | 1.8 | 14.4 | 2.4 |
| 2 3 0 | 1.6033 | 57.43 | 2 | 26.7 | 0.7 | 12.2 | 1.7 |
| 2 1 −4 | 1.6033 | 57.43 | 2 | 44.6 | 1.9 | 15.3 | 2.7 |
| 2 3 1 | 1.5825 | 58.26 | 2 | 45.6 | 1.9 | 14.6 | 2.4 |
| 2 −3 1 | 1.5732 | 58.63 | 2 | 38.1 | 1.3 | 12.0 | 1.6 |
| 3 0 −1 | 1.5678 | 58.85 | 2 | 76.0 | 5.1 | 33.7 | 12.5 |
| 1 2 5 | 1.5313 | 60.40 | 2 | 79.9 | 5.3 | 24.4 | 6.3 |
| 1 4 0 | 1.5312 | 60.41 | 2 | 27.4 | 0.6 | 14.4 | 2.2 |
| 3 −1 1 | 1.5269 | 60.59 | 2 | 42.5 | 1.5 | 13.2 | 1.8 |
| 1 −4 0 | 1.5263 | 60.62 | 2 | 33.3 | 0.9 | 16.9 | 3.0 |
| 1 −2 5 | 1.5248 | 60.69 | 2 | 81.7 | 5.5 | 29.5 | 9.1 |
| 0 4 −2 | 1.5221 | 60.80 | 2 | 22.7 | 0.4 | 12.8 | 1.7 |
| 2 3 2 | 1.5199 | 60.90 | 2 | 42.6 | 1.5 | 7.3 | 0.6 |
| 1 4 1 | 1.5123 | 61.24 | 2 | 67.7 | 3.7 | 20.8 | 4.5 |
| 1 −4 1 | 1.5061 | 61.52 | 2 | 81.3 | 5.3 | 32.1 | 10.6 |
| 1 3 4 | 1.5046 | 61.59 | 2 | 47.8 | 1.8 | 12.7 | 1.6 |
| −1 3 4 | 1.4945 | 62.05 | 2 | 36.7 | 1.1 | 13.5 | 1.8 |
| 1 0 −6 | 1.4652 | 63.44 | 2 | 36.3 | 1.0 | 14.1 | 2.0 |
| −1 4 2 | 1.4496 | 64.20 | 2 | 44.4 | 1.4 | 19.4 | 3.6 |
| 2 1 5 | 1.4378 | 64.79 | 2 | 73.6 | 3.9 | 22.4 | 4.8 |
| 2 −1 5 | 1.4342 | 64.97 | 2 | 43.2 | 1.3 | 16.6 | 2.6 |
| −1 1 6 | 1.4293 | 65.22 | 2 | 78.3 | 4.3 | 30.4 | 8.7 |
| 1 1 −6 | 1.4283 | 65.27 | 2 | 62.6 | 2.8 | 25.1 | 5.9 |
| 0 4 −3 | 1.4282 | 65.28 | 2 | 42.1 | 1.2 | 13.0 | 1.6 |
| 3 2 1 | 1.4176 | 65.83 | 2 | 29.0 | 0.6 | 17.2 | 2.8 |
| 3 0 −3 | 1.4101 | 66.23 | 2 | 55.9 | 2.1 | 23.0 | 4.9 |
| −3 2 1 | 1.4077 | 66.35 | 2 | 54.0 | 2.0 | 16.9 | 2.6 |
| 0 3 −5 | 1.4019 | 66.66 | 2 | 34.7 | 0.8 | 13.4 | 1.6 |
| 1 4 3 | 1.3756 | 68.11 | 2 | 92.2 | 5.5 | 37.1 | 12.2 |
| 3 2 2 | 1.3726 | 68.28 | 2 | 138.3 | 12.2 | 48.3 | 20.6 |
| 1 −4 3 | 1.3686 | 68.50 | 2 | 51.3 | 1.7 | 21.9 | 4.2 |
| 3 −2 2 | 1.3663 | 68.64 | 2 | 100.1 | 6.3 | 30.5 | 8.2 |
| 3 2 −2 | 1.3637 | 68.78 | 2 | 80.2 | 4.0 | 32.1 | 9.0 |
| −3 2 2 | 1.3598 | 69.01 | 2 | 58.5 | 2.1 | 21.6 | 4.1 |
| 1 3 5 | 1.3538 | 69.36 | 2 | 57.4 | 2.0 | 17.0 | 2.5 |
| 1 −3 5 | 1.3471 | 69.75 | 2 | 54.3 | 1.8 | 17.6 | 2.7 |
| −1 3 5 | 1.3451 | 69.87 | 2 | 30.4 | 0.6 | 14.9 | 1.9 |
| 1 2 6 | 1.3438 | 69.95 | 2 | 53.4 | 1.7 | 18.2 | 2.8 |
| 1 3 −5 | 1.3435 | 69.97 | 2 | 54.8 | 1.8 | 11.2 | 1.1 |

### Limits

As a test, six supercells were drawn from the harmonic phonons' own distribution of displacements, with zero-point motion. This is the rms force that the harmonic constants miss in them, as a share of the whole, at the first of 100, 300 and 600 K where it passes 40%. The test's supercell is smaller than the phonons', and has harmonic constants of its own. A large share need not shift an element's mean frequency much.

| T (K) | All atoms of S1095 | Si | Cu | Zn |
| --- | --- | --- | --- | --- |
| 600 | 46% | 45% | 46% | 46% |

Texture, absorption, anomalous scattering and diffuse scattering are left out. In S1095 46% of the rms force at 600 K isn't harmonic, so its values at that temperature and above are rough.

## Local structure and the atoms' vibrations of polymorph S1095

The phonons here are calculated in the learned interatomic potential that was used for the structure search.

Total scattering and X-ray absorption fine structure see distances between atoms, blurred by vibration. Neighbours tend to move together, so the blur is less than their separate motions would give. For two atoms joined by the unit vector d, the mean square relative displacement is σ² = d·U₁·d + d·U₂·d − 2⟨(d·u₁)(d·u₂)⟩, where U is an atom's own mean square displacement and the last term is summed over all the phonons with their phases.

### Polymorph S1095

The phonons are the learned potential's, from a supercell of 3432 atoms and a mesh of 12×10×6 wave vectors. Distances are those of its static structure, with no thermal expansion.

#### Near contacts

Each row is a set of contacts that symmetry makes equal, in the first shell of its two elements. Two elements are listed if their shortest distance is within 1.25 times the larger of their nearest-neighbour distances. A shell ends at the widest gap in their distances that begins within 1.35 times the shortest. σ² is in Å². The last column is the share of the two atoms' separate motion at 300 K that their moving together removes.

| Pair | Length (Å) | In the primitive cell | σ² at 20 K | σ² at 100 K | σ² at 200 K | σ² at 300 K | σ² at 450 K | σ² at 600 K | Correlation |
| --- | --- | --- | --- | --- | --- | --- | --- | --- | --- |
| Si–Cu | 2.338 | 1 | 0.0028 | 0.0031 | 0.0041 | 0.0053 | 0.0074 | 0.0096 | 63% |
| Si–Cu | 2.342 | 1 | 0.0029 | 0.0032 | 0.0041 | 0.0054 | 0.0076 | 0.0099 | 66% |
| Si–Cu | 2.363 | 1 | 0.0030 | 0.0033 | 0.0043 | 0.0057 | 0.0080 | 0.0104 | 64% |
| Si–Cu | 2.367 | 1 | 0.0030 | 0.0033 | 0.0044 | 0.0058 | 0.0082 | 0.0106 | 60% |
| Si–Cu | 2.382 | 1 | 0.0030 | 0.0035 | 0.0047 | 0.0063 | 0.0089 | 0.0116 | 55% |
| Si–Cu | 2.396 | 1 | 0.0032 | 0.0037 | 0.0052 | 0.0071 | 0.0101 | 0.0132 | 55% |
| Si–Cu | 2.401 | 1 | 0.0032 | 0.0036 | 0.0048 | 0.0065 | 0.0091 | 0.0119 | 54% |
| Si–Cu | 2.402 | 1 | 0.0033 | 0.0041 | 0.0059 | 0.0080 | 0.0115 | 0.0150 | 60% |
| Si–Cu | 2.415 | 1 | 0.0033 | 0.0039 | 0.0055 | 0.0075 | 0.0107 | 0.0140 | 54% |
| Si–Cu | 2.418 | 1 | 0.0034 | 0.0043 | 0.0062 | 0.0086 | 0.0123 | 0.0161 | 54% |
| Si–Cu | 2.419 | 1 | 0.0034 | 0.0038 | 0.0052 | 0.0070 | 0.0100 | 0.0131 | 53% |
| Si–Cu | 2.429 | 1 | 0.0034 | 0.0038 | 0.0053 | 0.0071 | 0.0101 | 0.0132 | 53% |
| Si–Cu | 2.444 | 1 | 0.0035 | 0.0040 | 0.0056 | 0.0076 | 0.0108 | 0.0141 | 49% |
| Si–Cu | 2.478 | 1 | 0.0040 | 0.0052 | 0.0079 | 0.0111 | 0.0161 | 0.0212 | 52% |
| Si–Cu | 2.502 | 1 | 0.0043 | 0.0055 | 0.0085 | 0.0119 | 0.0173 | 0.0228 | 47% |
| Si–Cu | 2.537 | 1 | 0.0046 | 0.0075 | 0.0127 | 0.0183 | 0.0269 | 0.0356 | 37% |
| Si–Cu | 2.540 | 1 | 0.0041 | 0.0052 | 0.0079 | 0.0110 | 0.0160 | 0.0210 | 40% |
| Si–Cu | 2.558 | 1 | 0.0048 | 0.0071 | 0.0117 | 0.0167 | 0.0245 | 0.0324 | 26% |
| Si–Cu | 2.582 | 1 | 0.0042 | 0.0055 | 0.0086 | 0.0121 | 0.0176 | 0.0232 | 29% |
| Si–Cu | 2.601 | 1 | 0.0046 | 0.0063 | 0.0101 | 0.0143 | 0.0210 | 0.0277 | 28% |
| Si–Cu | 2.721 | 1 | 0.0061 | 0.0101 | 0.0175 | 0.0255 | 0.0376 | 0.0499 | 4% |
| Si–Cu | 2.743 | 1 | 0.0062 | 0.0106 | 0.0185 | 0.0269 | 0.0398 | 0.0528 | 1% |
| Si–Cu | 2.787 | 1 | 0.0062 | 0.0109 | 0.0192 | 0.0280 | 0.0415 | 0.0551 | −6% |
| Zn–Si | 2.491 | 1 | 0.0031 | 0.0035 | 0.0049 | 0.0065 | 0.0092 | 0.0121 | 57% |
| Zn–Si | 2.497 | 1 | 0.0031 | 0.0036 | 0.0050 | 0.0067 | 0.0095 | 0.0123 | 55% |
| Zn–Si | 2.498 | 1 | 0.0031 | 0.0036 | 0.0049 | 0.0066 | 0.0093 | 0.0122 | 57% |
| Zn–Si | 2.562 | 1 | 0.0038 | 0.0045 | 0.0066 | 0.0090 | 0.0130 | 0.0171 | 51% |
| Zn–Si | 2.576 | 1 | 0.0038 | 0.0047 | 0.0069 | 0.0096 | 0.0138 | 0.0182 | 48% |
| Zn–Si | 2.591 | 1 | 0.0038 | 0.0047 | 0.0070 | 0.0098 | 0.0141 | 0.0185 | 42% |
| Zn–Si | 2.598 | 1 | 0.0039 | 0.0047 | 0.0070 | 0.0097 | 0.0140 | 0.0184 | 48% |
| Zn–Si | 2.660 | 1 | 0.0046 | 0.0064 | 0.0102 | 0.0145 | 0.0211 | 0.0279 | 29% |
| Zn–Si | 2.714 | 1 | 0.0047 | 0.0063 | 0.0101 | 0.0143 | 0.0209 | 0.0277 | 29% |
| Zn–Si | 2.714 | 1 | 0.0045 | 0.0060 | 0.0094 | 0.0133 | 0.0194 | 0.0256 | 36% |
| Zn–Si | 2.719 | 1 | 0.0043 | 0.0057 | 0.0090 | 0.0127 | 0.0184 | 0.0243 | 31% |
| Zn–Si | 2.724 | 1 | 0.0047 | 0.0064 | 0.0101 | 0.0144 | 0.0211 | 0.0278 | 32% |
| Zn–Si | 2.742 | 1 | 0.0047 | 0.0063 | 0.0101 | 0.0143 | 0.0209 | 0.0276 | 33% |
| Zn–Si | 2.847 | 1 | 0.0054 | 0.0080 | 0.0133 | 0.0192 | 0.0282 | 0.0374 | 19% |
| Zn–Si | 2.862 | 1 | 0.0049 | 0.0069 | 0.0112 | 0.0160 | 0.0234 | 0.0310 | 26% |
| Zn–Si | 2.883 | 1 | 0.0050 | 0.0074 | 0.0122 | 0.0174 | 0.0256 | 0.0339 | 24% |
| Zn–Si | 2.896 | 1 | 0.0049 | 0.0069 | 0.0113 | 0.0161 | 0.0236 | 0.0312 | 24% |
| Zn–Si | 2.906 | 1 | 0.0050 | 0.0070 | 0.0115 | 0.0164 | 0.0241 | 0.0319 | 22% |
| Zn–Si | 2.921 | 1 | 0.0064 | 0.0122 | 0.0218 | 0.0319 | 0.0472 | 0.0627 | 20% |
| Zn–Si | 2.932 | 1 | 0.0054 | 0.0097 | 0.0169 | 0.0246 | 0.0364 | 0.0482 | 24% |
| Zn–Si | 2.981 | 1 | 0.0054 | 0.0095 | 0.0165 | 0.0240 | 0.0354 | 0.0470 | 20% |
| Zn–Si | 2.984 | 1 | 0.0059 | 0.0103 | 0.0181 | 0.0263 | 0.0389 | 0.0516 | 14% |
| Zn–Si | 2.988 | 1 | 0.0060 | 0.0117 | 0.0210 | 0.0307 | 0.0455 | 0.0604 | 25% |
| Zn–Si | 3.019 | 1 | 0.0061 | 0.0110 | 0.0193 | 0.0282 | 0.0417 | 0.0553 | 13% |
| Cu–Cu | 2.390 | 1 | 0.0023 | 0.0026 | 0.0037 | 0.0050 | 0.0072 | 0.0094 | 65% |
| Cu–Cu | 2.412 | 1 | 0.0023 | 0.0027 | 0.0038 | 0.0053 | 0.0076 | 0.0099 | 62% |
| Cu–Cu | 2.483 | 1 | 0.0026 | 0.0032 | 0.0047 | 0.0066 | 0.0096 | 0.0126 | 55% |
| Cu–Cu | 2.491 | 1 | 0.0027 | 0.0032 | 0.0049 | 0.0068 | 0.0099 | 0.0130 | 53% |
| Cu–Cu | 2.504 | 1 | 0.0027 | 0.0033 | 0.0051 | 0.0071 | 0.0104 | 0.0137 | 53% |
| Cu–Cu | 2.506 | 1 | 0.0027 | 0.0034 | 0.0052 | 0.0074 | 0.0107 | 0.0141 | 52% |
| Cu–Cu | 2.550 | 1 | 0.0029 | 0.0036 | 0.0055 | 0.0078 | 0.0114 | 0.0150 | 45% |
| Cu–Cu | 2.551 | 1 | 0.0029 | 0.0035 | 0.0054 | 0.0077 | 0.0111 | 0.0147 | 44% |
| Cu–Cu | 2.575 | 1 | 0.0031 | 0.0041 | 0.0066 | 0.0093 | 0.0137 | 0.0180 | 45% |
| Cu–Cu | 2.585 | 1 | 0.0031 | 0.0039 | 0.0062 | 0.0088 | 0.0129 | 0.0170 | 41% |
| Cu–Cu | 2.614 | 1 | 0.0038 | 0.0060 | 0.0104 | 0.0151 | 0.0222 | 0.0295 | 49% |
| Cu–Cu | 2.619 | 1 | 0.0037 | 0.0051 | 0.0084 | 0.0121 | 0.0179 | 0.0236 | 51% |
| Cu–Cu | 2.623 | 1 | 0.0036 | 0.0050 | 0.0083 | 0.0120 | 0.0177 | 0.0234 | 48% |
| Cu–Cu | 2.634 | 1 | 0.0038 | 0.0054 | 0.0091 | 0.0131 | 0.0193 | 0.0256 | 52% |
| Cu–Cu | 2.644 | 1 | 0.0039 | 0.0056 | 0.0094 | 0.0136 | 0.0201 | 0.0266 | 42% |
| Cu–Cu | 2.651 | 1 | 0.0039 | 0.0057 | 0.0097 | 0.0141 | 0.0208 | 0.0275 | 44% |
| Cu–Cu | 2.734 | 1 | 0.0043 | 0.0070 | 0.0123 | 0.0179 | 0.0265 | 0.0352 | 19% |
| Cu–Cu | 2.793 | 1 | 0.0046 | 0.0081 | 0.0145 | 0.0212 | 0.0315 | 0.0419 | 12% |
| Cu–Cu | 2.797 | 1 | 0.0049 | 0.0087 | 0.0155 | 0.0228 | 0.0338 | 0.0449 | 16% |
| Cu–Cu | 2.804 | 1 | 0.0049 | 0.0089 | 0.0161 | 0.0236 | 0.0351 | 0.0466 | 13% |
| Cu–Cu | 2.831 | 1 | 0.0049 | 0.0088 | 0.0159 | 0.0233 | 0.0346 | 0.0460 | 9% |
| Cu–Cu | 3.126 | 1 | 0.0072 | 0.0169 | 0.0319 | 0.0473 | 0.0707 | 0.0941 | −20% |
| Zn–Cu | 2.442 | 1 | 0.0025 | 0.0030 | 0.0044 | 0.0061 | 0.0088 | 0.0116 | 65% |
| Zn–Cu | 2.449 | 1 | 0.0026 | 0.0032 | 0.0048 | 0.0067 | 0.0097 | 0.0128 | 70% |
| Zn–Cu | 2.459 | 1 | 0.0027 | 0.0033 | 0.0050 | 0.0070 | 0.0102 | 0.0135 | 74% |
| Zn–Cu | 2.468 | 1 | 0.0027 | 0.0033 | 0.0051 | 0.0071 | 0.0103 | 0.0136 | 64% |
| Zn–Cu | 2.487 | 1 | 0.0027 | 0.0034 | 0.0051 | 0.0072 | 0.0105 | 0.0138 | 63% |
| Zn–Cu | 2.493 | 1 | 0.0027 | 0.0034 | 0.0052 | 0.0073 | 0.0106 | 0.0139 | 60% |
| Zn–Cu | 2.496 | 1 | 0.0029 | 0.0036 | 0.0057 | 0.0080 | 0.0117 | 0.0154 | 62% |
| Zn–Cu | 2.498 | 1 | 0.0030 | 0.0037 | 0.0058 | 0.0082 | 0.0119 | 0.0158 | 70% |
| Zn–Cu | 2.511 | 1 | 0.0027 | 0.0033 | 0.0050 | 0.0070 | 0.0102 | 0.0134 | 47% |
| Zn–Cu | 2.512 | 1 | 0.0030 | 0.0040 | 0.0064 | 0.0090 | 0.0132 | 0.0174 | 58% |
| Zn–Cu | 2.536 | 1 | 0.0030 | 0.0037 | 0.0057 | 0.0081 | 0.0118 | 0.0156 | 53% |
| Zn–Cu | 2.544 | 1 | 0.0031 | 0.0038 | 0.0060 | 0.0086 | 0.0125 | 0.0165 | 53% |
| Zn–Cu | 2.567 | 1 | 0.0033 | 0.0046 | 0.0075 | 0.0108 | 0.0158 | 0.0210 | 51% |
| Zn–Cu | 2.569 | 1 | 0.0033 | 0.0044 | 0.0072 | 0.0103 | 0.0151 | 0.0200 | 62% |
| Zn–Cu | 2.600 | 1 | 0.0035 | 0.0049 | 0.0081 | 0.0116 | 0.0171 | 0.0226 | 47% |
| Zn–Cu | 2.603 | 1 | 0.0035 | 0.0047 | 0.0077 | 0.0110 | 0.0162 | 0.0214 | 50% |
| Zn–Cu | 2.614 | 1 | 0.0035 | 0.0052 | 0.0088 | 0.0127 | 0.0187 | 0.0247 | 40% |
| Zn–Cu | 2.617 | 1 | 0.0037 | 0.0053 | 0.0088 | 0.0127 | 0.0187 | 0.0248 | 46% |
| Zn–Cu | 2.620 | 1 | 0.0034 | 0.0048 | 0.0080 | 0.0115 | 0.0169 | 0.0224 | 44% |
| Zn–Cu | 2.624 | 1 | 0.0037 | 0.0053 | 0.0090 | 0.0129 | 0.0191 | 0.0252 | 48% |
| Zn–Cu | 2.637 | 1 | 0.0036 | 0.0052 | 0.0087 | 0.0125 | 0.0184 | 0.0243 | 40% |
| Zn–Cu | 2.668 | 1 | 0.0040 | 0.0057 | 0.0097 | 0.0141 | 0.0208 | 0.0276 | 40% |
| Zn–Cu | 2.676 | 1 | 0.0041 | 0.0062 | 0.0106 | 0.0154 | 0.0228 | 0.0302 | 43% |
| Zn–Cu | 2.676 | 1 | 0.0039 | 0.0057 | 0.0097 | 0.0140 | 0.0207 | 0.0274 | 35% |
| Zn–Cu | 2.679 | 1 | 0.0039 | 0.0057 | 0.0097 | 0.0141 | 0.0208 | 0.0276 | 35% |
| Zn–Cu | 2.690 | 1 | 0.0041 | 0.0063 | 0.0109 | 0.0158 | 0.0233 | 0.0309 | 43% |
| Zn–Cu | 2.711 | 1 | 0.0042 | 0.0064 | 0.0111 | 0.0162 | 0.0239 | 0.0317 | 37% |
| Zn–Cu | 2.719 | 1 | 0.0042 | 0.0065 | 0.0113 | 0.0165 | 0.0244 | 0.0324 | 29% |
| Zn–Cu | 2.723 | 1 | 0.0054 | 0.0105 | 0.0193 | 0.0284 | 0.0422 | 0.0561 | 36% |
| Zn–Cu | 2.723 | 1 | 0.0043 | 0.0066 | 0.0116 | 0.0168 | 0.0249 | 0.0330 | 32% |
| Zn–Cu | 2.734 | 1 | 0.0044 | 0.0074 | 0.0131 | 0.0191 | 0.0283 | 0.0375 | 25% |
| Zn–Cu | 2.741 | 1 | 0.0049 | 0.0088 | 0.0159 | 0.0233 | 0.0346 | 0.0460 | 33% |
| Zn–Cu | 2.757 | 1 | 0.0043 | 0.0070 | 0.0122 | 0.0178 | 0.0264 | 0.0350 | 21% |
| Zn–Cu | 2.758 | 1 | 0.0043 | 0.0070 | 0.0122 | 0.0178 | 0.0264 | 0.0351 | 22% |
| Zn–Cu | 2.761 | 1 | 0.0045 | 0.0073 | 0.0130 | 0.0189 | 0.0281 | 0.0372 | 22% |
| Zn–Cu | 2.764 | 1 | 0.0045 | 0.0073 | 0.0128 | 0.0187 | 0.0277 | 0.0368 | 21% |
| Zn–Cu | 2.764 | 1 | 0.0046 | 0.0076 | 0.0135 | 0.0197 | 0.0292 | 0.0387 | 26% |
| Zn–Cu | 2.767 | 1 | 0.0044 | 0.0069 | 0.0121 | 0.0177 | 0.0262 | 0.0348 | 25% |
| Zn–Cu | 2.770 | 1 | 0.0053 | 0.0100 | 0.0183 | 0.0269 | 0.0400 | 0.0532 | 29% |
| Zn–Cu | 2.781 | 1 | 0.0045 | 0.0075 | 0.0132 | 0.0193 | 0.0287 | 0.0381 | 24% |
| Zn–Cu | 2.789 | 1 | 0.0045 | 0.0073 | 0.0129 | 0.0188 | 0.0279 | 0.0370 | 18% |
| Zn–Cu | 2.790 | 1 | 0.0046 | 0.0077 | 0.0136 | 0.0199 | 0.0295 | 0.0391 | 23% |
| Zn–Cu | 2.792 | 1 | 0.0047 | 0.0079 | 0.0141 | 0.0206 | 0.0305 | 0.0405 | 21% |
| Zn–Cu | 2.809 | 1 | 0.0049 | 0.0086 | 0.0154 | 0.0225 | 0.0335 | 0.0445 | 20% |
| Zn–Cu | 2.812 | 1 | 0.0048 | 0.0082 | 0.0147 | 0.0215 | 0.0319 | 0.0424 | 14% |
| Zn–Cu | 2.832 | 1 | 0.0048 | 0.0089 | 0.0160 | 0.0235 | 0.0349 | 0.0464 | 11% |
| Zn–Cu | 2.870 | 1 | 0.0052 | 0.0097 | 0.0177 | 0.0260 | 0.0387 | 0.0514 | 9% |
| Zn–Cu | 2.893 | 1 | 0.0052 | 0.0095 | 0.0173 | 0.0254 | 0.0377 | 0.0501 | 6% |
| Zn–Cu | 2.912 | 1 | 0.0052 | 0.0094 | 0.0171 | 0.0251 | 0.0373 | 0.0496 | 5% |
| Zn–Cu | 2.972 | 1 | 0.0055 | 0.0106 | 0.0194 | 0.0286 | 0.0425 | 0.0565 | −3% |
| Zn–Cu | 2.985 | 1 | 0.0052 | 0.0096 | 0.0175 | 0.0258 | 0.0384 | 0.0510 | −3% |
| Zn–Cu | 3.007 | 1 | 0.0066 | 0.0161 | 0.0304 | 0.0452 | 0.0674 | 0.0897 | −9% |
| Zn–Cu | 3.046 | 1 | 0.0062 | 0.0142 | 0.0267 | 0.0396 | 0.0590 | 0.0786 | −7% |
| Zn–Cu | 3.049 | 1 | 0.0052 | 0.0095 | 0.0172 | 0.0253 | 0.0375 | 0.0499 | 2% |
| Zn–Cu | 3.059 | 1 | 0.0050 | 0.0089 | 0.0160 | 0.0235 | 0.0348 | 0.0463 | 2% |
| Zn–Cu | 3.122 | 1 | 0.0049 | 0.0089 | 0.0161 | 0.0237 | 0.0352 | 0.0468 | 0% |
| Zn–Zn | 2.603 | 1 | 0.0032 | 0.0040 | 0.0063 | 0.0089 | 0.0131 | 0.0173 | 54% |
| Zn–Zn | 2.603 | 1 | 0.0032 | 0.0040 | 0.0063 | 0.0090 | 0.0132 | 0.0174 | 53% |
| Zn–Zn | 2.643 | 1 | 0.0033 | 0.0044 | 0.0072 | 0.0103 | 0.0151 | 0.0200 | 48% |
| Zn–Zn | 2.667 | 1 | 0.0035 | 0.0049 | 0.0082 | 0.0118 | 0.0173 | 0.0230 | 41% |
| Zn–Zn | 2.684 | 1 | 0.0034 | 0.0047 | 0.0078 | 0.0113 | 0.0166 | 0.0219 | 40% |
| Zn–Zn | 2.696 | 1 | 0.0037 | 0.0051 | 0.0085 | 0.0122 | 0.0179 | 0.0238 | 46% |
| Zn–Zn | 2.710 | 1 | 0.0037 | 0.0052 | 0.0087 | 0.0126 | 0.0185 | 0.0245 | 43% |
| Zn–Zn | 2.830 | 1 | 0.0042 | 0.0065 | 0.0112 | 0.0163 | 0.0242 | 0.0321 | 33% |
| Zn–Zn | 2.878 | 1 | 0.0042 | 0.0065 | 0.0113 | 0.0164 | 0.0243 | 0.0322 | 22% |
| Zn–Zn | 3.053 | 1 | 0.0053 | 0.0104 | 0.0191 | 0.0282 | 0.0419 | 0.0557 | 14% |
| Zn–Zn | 3.056 | 1 | 0.0053 | 0.0104 | 0.0190 | 0.0280 | 0.0417 | 0.0554 | 10% |
| Zn–Zn | 3.074 | 1 | 0.0053 | 0.0100 | 0.0183 | 0.0270 | 0.0401 | 0.0534 | 10% |
| Zn–Zn | 3.125 | 1 | 0.0048 | 0.0087 | 0.0156 | 0.0229 | 0.0341 | 0.0453 | 14% |
| Zn–Zn | 3.157 | 1 | 0.0053 | 0.0108 | 0.0200 | 0.0295 | 0.0439 | 0.0583 | 10% |
| Zn–Zn | 3.256 | 1 | 0.0050 | 0.0092 | 0.0168 | 0.0246 | 0.0366 | 0.0487 | 13% |
| Zn–Zn | 3.269 | 1 | 0.0054 | 0.0109 | 0.0201 | 0.0296 | 0.0441 | 0.0586 | 10% |
| Zn–Zn | 3.305 | 1 | 0.0052 | 0.0103 | 0.0189 | 0.0278 | 0.0414 | 0.0550 | 12% |
| Zn–Zn | 3.334 | 1 | 0.0055 | 0.0116 | 0.0216 | 0.0318 | 0.0474 | 0.0631 | −4% |

Where a shell is narrow, a measurement sees its thermal σ² and the static variance of its lengths added together. By kind, and split at any gap of over 0.2 Å, these are:

| Pair | Contacts in the primitive cell | Mean length (Å) | Static variance (Å²) | Thermal σ² at 20 K (Å²) | At 300 K | Range of lengths (Å) | Range of σ² at 300 K |
| --- | --- | --- | --- | --- | --- | --- | --- |
| Si–Cu | 23 | 2.485 | 0.0161 | 0.0039 | 0.0115 | 2.338 to 2.787 | 0.0053 to 0.0280 |
| Zn–Si | 24 | 2.763 | 0.0292 | 0.0047 | 0.0163 | 2.491 to 3.019 | 0.0065 to 0.0319 |
| Cu–Cu from 2.39 Å | 21 | 2.609 | 0.0154 | 0.0035 | 0.0124 | 2.390 to 2.831 | 0.0050 to 0.0236 |
| Cu–Cu from 3.13 Å | 1 | 3.126 | 0.0000 | 0.0072 | 0.0473 | 3.126 to 3.126 | 0.0473 to 0.0473 |
| Zn–Cu | 56 | 2.713 | 0.0290 | 0.0041 | 0.0172 | 2.442 to 3.122 | 0.0061 to 0.0452 |
| Zn–Zn | 18 | 2.941 | 0.0670 | 0.0044 | 0.0199 | 2.603 to 3.334 | 0.0089 to 0.0318 |

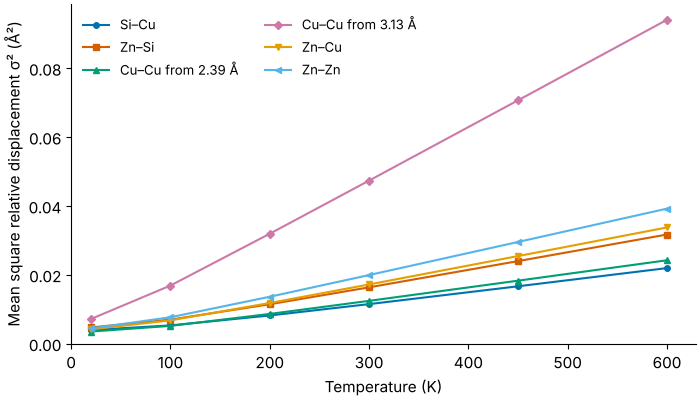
The mean σ² of each kind of near contact in S1095. A stiff bond has a small value that rises slowly.

#### Pair distribution

Every pair within 13.5 Å adds a Gaussian of variance σ² at its distance. With ρᵢⱼ(r) the pairs of two elements per Å and per atom, each counted from both of its atoms, ρ the atoms per Å³ and w an element's weight, G(r) = Σ wᵢ·wⱼ·ρᵢⱼ(r)/(⟨w⟩²·r) − 4πr·ρ. Here ρ = 1/13.044. For X-rays w is taken as the atomic number, and for neutrons it is the natural element's scattering length in pymatgen's table. At 300 K, in 1/Å²:

| r (Å) | X-rays | neutrons |
| --- | --- | --- |
| 1.20 | −1.16 | −1.16 |
| 1.30 | −1.25 | −1.25 |
| 1.40 | −1.35 | −1.35 |
| 1.50 | −1.45 | −1.45 |
| 1.60 | −1.54 | −1.54 |
| 1.70 | −1.64 | −1.64 |
| 1.80 | −1.73 | −1.73 |
| 1.90 | −1.83 | −1.83 |
| 2.00 | −1.93 | −1.93 |
| 2.10 | −2.02 | −2.02 |
| 2.20 | −1.96 | −1.91 |
| 2.30 | −0.70 | −0.32 |
| 2.40 | 2.75 | 3.44 |
| 2.50 | 5.88 | 6.26 |
| 2.60 | 6.41 | 6.32 |
| 2.70 | 5.14 | 4.78 |
| 2.80 | 3.14 | 2.78 |
| 2.90 | 1.23 | 0.93 |
| 3.00 | −0.18 | −0.48 |
| 3.10 | −1.12 | −1.41 |
| 3.20 | −1.77 | −2.04 |
| 3.30 | −2.28 | −2.48 |
| 3.40 | −2.64 | −2.75 |
| 3.50 | −2.84 | −2.87 |
| 3.60 | −2.90 | −2.89 |
| 3.70 | −2.87 | −2.84 |
| 3.80 | −2.61 | −2.54 |
| 3.90 | −1.87 | −1.66 |
| 4.00 | −0.61 | −0.15 |
| 4.10 | 1.00 | 1.59 |
| 4.20 | 2.54 | 3.02 |
| 4.30 | 3.31 | 3.44 |
| 4.40 | 2.82 | 2.61 |
| 4.50 | 1.58 | 1.26 |
| 4.60 | 0.65 | 0.40 |
| 4.70 | 0.51 | 0.40 |
| 4.80 | 0.52 | 0.55 |
| 4.90 | −0.01 | 0.02 |
| 5.00 | −0.29 | −0.33 |
| 5.10 | 0.20 | 0.12 |
| 5.20 | 0.89 | 0.80 |
| 5.30 | 1.13 | 1.03 |
| 5.40 | 0.73 | 0.59 |
| 5.50 | −0.11 | −0.31 |
| 5.60 | −1.16 | −1.39 |
| 5.70 | −2.24 | −2.41 |
| 5.80 | −3.07 | −3.11 |
| 5.90 | −3.36 | −3.26 |
| 6.00 | −2.78 | −2.53 |
| 6.10 | −1.40 | −0.96 |
| 6.20 | 0.15 | 0.69 |
| 6.30 | 1.71 | 2.11 |
| 6.40 | 3.24 | 3.40 |
| 6.50 | 3.91 | 3.86 |
| 6.60 | 3.07 | 2.91 |
| 6.70 | 1.32 | 1.13 |
| 6.80 | −0.16 | −0.32 |
| 6.90 | −0.90 | −1.04 |
| 7.00 | −0.97 | −1.10 |
| 7.10 | −0.56 | −0.64 |
| 7.20 | −0.15 | −0.21 |
| 7.30 | −0.23 | −0.34 |
| 7.40 | −0.52 | −0.77 |
| 7.50 | −0.66 | −0.98 |
| 7.60 | −0.70 | −0.94 |
| 7.70 | −0.77 | −0.81 |
| 7.80 | −0.69 | −0.55 |
| 7.90 | −0.25 | −0.02 |
| 8.00 | 0.15 | 0.36 |

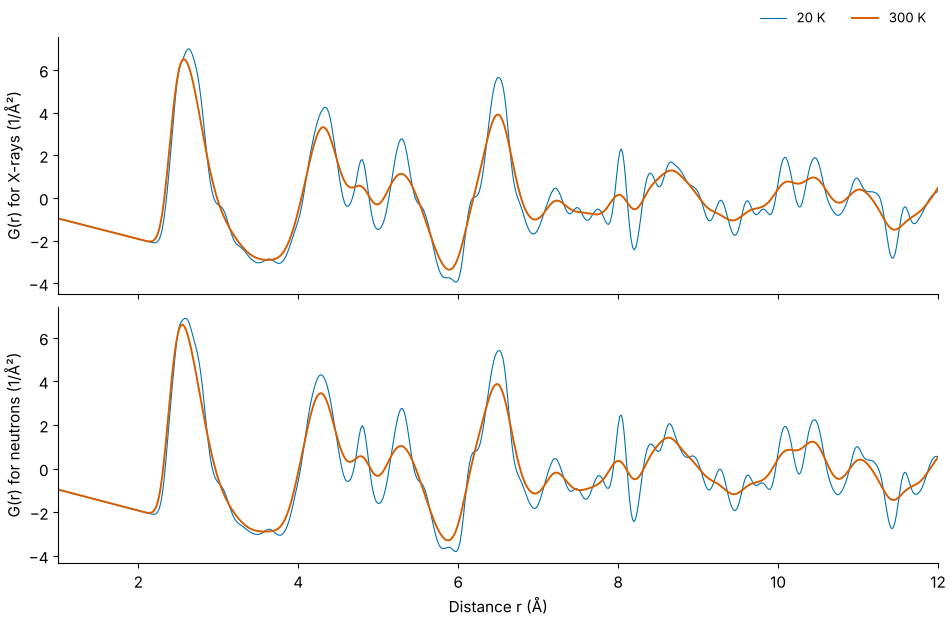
The reduced pair distribution function of S1095 at 20 and 300 K, weighted for X-rays and for neutrons. The peaks' widths come from harmonic vibration alone, with no instrument's blur.

#### Kinetic energies and isotopes

An atom's kinetic energy K is half of its share of every mode's energy, and its mean force constant is its mass times its mean square angular frequency. K exceeds the classical 3kT/2 by an amount that, when hot, goes as the force constant over the mass, so among one element's sites the stiffest draws the heavy isotopes most. Modes too soft to count elsewhere are given their classical energy here. For a nominal isotope one unit heavier than the element's mean mass m, whether or not it has one, ln β = (K/kT − 3/2)/(m + 1), to first order in the mass. For the first site below at 300 K that is (44.391/25.852 − 1.5)/(28.09 + 1) = 7.47×10⁻³. Between two phases at equilibrium the difference of their 1000 ln β is the vibrational part of the fractionation, per thousand. In the heaviest elements the nucleus's size matters more.

| Element | Atoms | Nearest neighbour (Å) | K at 20 K (meV) | K at 300 K | K at 600 K | Force constant (N/m) | 1000 ln β at 300 K | At 600 K |
| --- | --- | --- | --- | --- | --- | --- | --- | --- |
| Si | 1 | 2.367 | 24.981 | 44.391 | 80.437 | 129 | 7.47 | 1.92 |
| Si | 1 | 2.363 | 24.588 | 44.276 | 80.378 | 127 | 7.31 | 1.88 |
| Si | 1 | 2.342 | 25.166 | 44.515 | 80.505 | 133 | 7.63 | 1.96 |
| Si | 1 | 2.338 | 24.885 | 44.400 | 80.445 | 130 | 7.48 | 1.92 |
| Cu | 1 | 2.363 | 13.549 | 40.682 | 78.522 | 98 | 1.14 | 0.29 |
| Cu | 1 | 2.367 | 13.885 | 40.785 | 78.575 | 103 | 1.20 | 0.31 |
| Cu | 1 | 2.342 | 14.667 | 41.069 | 78.722 | 118 | 1.37 | 0.35 |
| Cu | 1 | 2.338 | 14.134 | 40.846 | 78.606 | 106 | 1.24 | 0.31 |
| Cu | 1 | 2.449 | 13.258 | 40.498 | 78.425 | 88 | 1.03 | 0.26 |
| Cu | 1 | 2.459 | 12.905 | 40.417 | 78.384 | 84 | 0.98 | 0.25 |
| Cu | 1 | 2.419 | 15.459 | 41.107 | 78.737 | 120 | 1.40 | 0.35 |
| Cu | 1 | 2.401 | 15.006 | 40.979 | 78.671 | 113 | 1.32 | 0.33 |
| Cu | 1 | 2.382 | 13.612 | 40.782 | 78.574 | 103 | 1.20 | 0.31 |
| Cu | 1 | 2.498 | 12.314 | 40.243 | 78.295 | 75 | 0.88 | 0.22 |
| Zn | 1 | 2.576 | 11.174 | 39.967 | 78.155 | 62 | 0.69 | 0.17 |
| Zn | 1 | 2.562 | 11.383 | 40.022 | 78.183 | 65 | 0.72 | 0.18 |
| Zn | 1 | 2.536 | 12.172 | 40.199 | 78.273 | 75 | 0.83 | 0.21 |
| Zn | 1 | 2.544 | 11.712 | 40.093 | 78.219 | 69 | 0.77 | 0.19 |
| Zn | 1 | 2.449 | 12.705 | 40.496 | 78.427 | 91 | 1.00 | 0.25 |
| Zn | 1 | 2.442 | 12.890 | 40.577 | 78.468 | 95 | 1.05 | 0.27 |
| Zn | 1 | 2.468 | 12.759 | 40.499 | 78.428 | 91 | 1.00 | 0.25 |
| Zn | 1 | 2.511 | 13.145 | 40.427 | 78.388 | 87 | 0.96 | 0.24 |

### Limits

As a test, six supercells were drawn from the harmonic phonons' own distribution of displacements, with zero-point motion. This is the rms force that the harmonic constants miss in them, as a share of the whole, at the first of 100, 300 and 600 K where it passes 40%. The test's supercell is smaller than the phonons', and has harmonic constants of its own. A large share need not shift an element's mean frequency much.

| T (K) | All atoms of S1095 | Si | Cu | Zn |
| --- | --- | --- | --- | --- |
| 600 | 46% | 45% | 46% | 46% |

The motion is harmonic, so the peaks are symmetric. These values have no error bar of their own. In S1095 46% of the rms force at 600 K isn't harmonic, so its values at that temperature and above are rough.
